# Simulated properties of CeV3SbF20, polymorph S37

The nominal charges in CeV3SbF20 are Ce +3, V +4, Sb +5 and F -1. A structure search gave the polymorphs and their orderings their names. “The learned potential” is the interatomic potential of that search. Our DFT code, like VASP, is a plane-wave DFT code. These logs supplement a report on the compound, whose other calculations supply the inputs that aren't derived here.

S37, an ordered state, as relaxed in r²SCAN+rVV10 with no U, in fractional coordinates:
P1; a 5.373, b 10.078, c 13.655, α 92.7, β 101.3, γ 105.4
Ce 0.059 0.606 0.533
Ce 0.072 0.108 0.033
V 0.449 0.079 0.804
V 0.777 0.899 0.651
V 0.399 0.296 0.475
V 0.426 0.580 0.305
V 0.765 0.400 0.152
V 0.367 0.797 0.975
Sb 0.052 0.976 0.303
Sb 0.228 0.476 0.803
F 0.789 0.014 0.562
F 0.761 0.818 0.760
F 0.999 0.816 0.217
F 0.899 0.890 0.403
F 0.678 0.439 0.551
F 0.374 0.903 0.854
F 0.625 0.238 0.425
F 0.224 0.090 0.209
F 0.383 0.970 0.372
F 0.090 0.034 0.734
F 0.483 0.759 0.577
F 0.746 0.011 0.229
F 0.187 0.615 0.381
F 0.528 0.992 0.694
F 0.335 0.202 0.573
F 0.108 0.156 0.383
F 0.170 0.404 0.506
F 0.479 0.742 0.268
F 0.996 0.805 0.606
F 0.700 0.632 0.421
F 0.788 0.515 0.062
F 0.809 0.316 0.259
F 0.036 0.316 0.718
F 0.397 0.390 0.903
F 0.306 0.940 0.050
F 0.378 0.403 0.355
F 0.734 0.905 0.005
F 0.074 0.590 0.710
F 0.495 0.512 0.729
F 0.152 0.492 0.196
F 0.408 0.308 0.105
F 0.959 0.468 0.873
F 0.341 0.130 0.920
F 0.673 0.535 0.235
F 0.436 0.705 0.073
F 0.429 0.656 0.884
F 0.034 0.738 0.924
F 0.526 0.241 0.767
F 0.844 0.259 0.077
F 0.798 0.112 0.880
Ce has 7 F at 2.29–2.43 Å; V has 6 F at 1.70–2.01 Å; Sb has 6 F at 1.87–1.99 Å.
By those neighbours, no two Ce share an anion; the V polyhedra share corners with one another and form chains; no two Sb share an anion. All the bonds between cations and anions together form sheets.

A calculation below may use another cell or other axes, or relax the structure again.

## Magnetism of CeV3SbF20, polymorph S37

These runs look for the magnetic ground state. They fix a Hubbard U, try several fillings of the open shells, and go on to compare spin orders where there are any to compare.

Starting structure, polymorph S37, as r²SCAN+rVV10 relaxed it
atoms  volume (Å³ an atom)
50     13.902

Our DFT code, linear response in r²SCAN+U, polymorph S37, in a first state, with U in = Ce 4.0 eV, V 4.0 eV, cell repeated 1×1×1
Crystal: 50 atoms, lattice volume = 695.092 Å³
V (atom 40 and its equivalents): n₀ = 2.8033, χ₀ = -0.3095 eV⁻¹, χ = -0.1185 eV⁻¹, U = 5.204 eV
V (atom 41 and its equivalents): n₀ = 2.8374, χ₀ = -0.3076 eV⁻¹, χ = -0.1174 eV⁻¹, U = 5.264 eV
V (atom 42 and its equivalents): n₀ = 2.8358, χ₀ = -0.3066 eV⁻¹, χ = -0.1175 eV⁻¹, U = 5.248 eV
V (atom 43 and its equivalents): n₀ = 2.8022, χ₀ = -0.3112 eV⁻¹, χ = -0.1186 eV⁻¹, U = 5.215 eV
V (atom 44 and its equivalents): n₀ = 2.8376, χ₀ = -0.3079 eV⁻¹, χ = -0.1175 eV⁻¹, U = 5.267 eV
V (atom 45 and its equivalents): n₀ = 2.8351, χ₀ = -0.3066 eV⁻¹, χ = -0.1176 eV⁻¹, U = 5.244 eV
Ce (atom 48 and its equivalents): n₀ = 1.1341, χ₀ = -0.0280 eV⁻¹, χ = -0.0252 eV⁻¹, U = 3.948 eV
Ce (atom 49 and its equivalents): n₀ = 1.1338, χ₀ = -0.0279 eV⁻¹, χ = -0.0251 eV⁻¹, U = 3.930 eV

Our DFT code, linear response in r²SCAN+U, polymorph S37, in the lowest state of the search below, with U in = Ce 3.94 eV, V 5.24 eV, cell repeated 1×1×1
Crystal: 50 atoms, lattice volume = 695.092 Å³
V (atom 40 and its equivalents): n₀ = 2.7588, χ₀ = -0.2990 eV⁻¹, χ = -0.1170 eV⁻¹, U = 5.205 eV
V (atom 41 and its equivalents): n₀ = 2.7944, χ₀ = -0.2983 eV⁻¹, χ = -0.1160 eV⁻¹, U = 5.265 eV
V (atom 42 and its equivalents): n₀ = 2.7929, χ₀ = -0.2970 eV⁻¹, χ = -0.1160 eV⁻¹, U = 5.252 eV
V (atom 43 and its equivalents): n₀ = 2.7577, χ₀ = -0.3006 eV⁻¹, χ = -0.1170 eV⁻¹, U = 5.217 eV
V (atom 44 and its equivalents): n₀ = 2.7945, χ₀ = -0.2986 eV⁻¹, χ = -0.1161 eV⁻¹, U = 5.268 eV
V (atom 45 and its equivalents): n₀ = 2.7922, χ₀ = -0.2970 eV⁻¹, χ = -0.1161 eV⁻¹, U = 5.248 eV
Ce (atom 48 and its equivalents): n₀ = 1.1348, χ₀ = -0.0280 eV⁻¹, χ = -0.0252 eV⁻¹, U = 3.926 eV
Ce (atom 49 and its equivalents): n₀ = 1.1345, χ₀ = -0.0278 eV⁻¹, χ = -0.0251 eV⁻¹, U = 3.909 eV

U by element, polymorph S37. The U used comes from the state before the last search, as the mean over that element's sites, and the last column is how far it moves when recalculated in that search's lowest state
element  U used (eV)  from             change (eV)
Ce       3.94         linear response  -0.02
V        5.24         linear response  0.0

Occupation-matrix control in r²SCAN+U, polymorph S37, V with 1 electrons: 5 of 5 starts converged (the shell has 5 high-spin fillings), and the lowest 5 are listed
start            above lowest (eV an ion)  gap (eV)  moments (μB)
↑ yz, ↓ none     0.0000                    1.44      V |m| 0.77 to 0.79 Ce +0.93,+0.93
↑ xz, ↓ none     0.0000                    1.44      V |m| 0.77 to 0.79 Ce +0.93,+0.93
↑ x2-y2, ↓ none  0.0000                    1.44      V |m| 0.77 to 0.79 Ce +0.93,+0.93
↑ xy, ↓ none     0.2255                    1.50      V |m| 0.75 to 0.79 Ce +0.93,+0.93
↑ z2, ↓ none     0.2256                    1.51      V |m| 0.75 to 0.79 Ce +0.93,+0.93

Occupation-matrix control in r²SCAN+U, polymorph S37, Ce with 1 electrons: 11 of 11 starts converged (its two orbital bases give 11 distinct high-spin fillings), and the lowest 10 are listed.

start                above lowest (eV an ion)  gap (eV)  moments (μB)
↑ z(x2-y2), ↓ none   0.0000                    1.44      V |m| 0.77 to 0.79 Ce +0.93,+0.93
↑ x(y2-z2), ↓ none   0.0000                    1.44      V |m| 0.77 to 0.79 Ce +0.93,+0.93
↑ y(z2-x2), ↓ none   0.0000                    1.44      V |m| 0.77 to 0.79 Ce +0.93,+0.93
↑ xz2, ↓ none        0.0000                    1.44      V |m| 0.77 to 0.79 Ce +0.93,+0.93
↑ yz2, ↓ none        0.0000                    1.44      V |m| 0.77 to 0.79 Ce +0.93,+0.93
↑ x(x2-3y2), ↓ none  0.0000                    1.44      V |m| 0.77 to 0.79 Ce +0.93,+0.93
↑ x3, ↓ none         0.0000                    1.44      V |m| 0.77 to 0.79 Ce +0.93,+0.93
↑ z3, ↓ none         0.1883                    1.06      V |m| 0.77 to 0.79 Ce +0.93,+0.93
↑ y3, ↓ none         0.1894                    1.08      V |m| 0.77 to 0.79 Ce +0.93,+0.93
↑ xyz, ↓ none        0.2003                    1.13      V |m| 0.77 to 0.79 Ce +0.93,+0.93

U-ramping in r²SCAN+U, polymorph S37
share of U  E (eV)        gap (eV)
0           -76111.41489  0.132
0.1         -76108.86765  0.139
0.2         -76106.3559   0.145
0.4         -76101.43351  0.172
0.6         -76096.64593  0.422
0.8         -76091.97056  0.886
1           -76087.38937  1.396

The routes to the ground state at that U, polymorph S37. Each is named for its start, which the run is free to leave. The fillings tried have the nominal charge's count of electrons, or one within an electron of it. Where none of them beat the state that the search began with, an element's lowest filling is that state's
route                          E (eV)        gap (eV)  moments (μB)
lowest of all                  -76087.43619  1.437     V +0.77,+0.79,+0.77,+0.77,+0.79,+0.77 Ce +0.93,+0.93
each element's lowest filling  -76087.43612  1.438     V +0.77,+0.79,+0.77,+0.77,+0.79,+0.77 Ce +0.93,+0.93
Our code's search              -76087.43607  1.437     V +0.77,+0.79,+0.77,+0.77,+0.79,+0.77 Ce +0.93,+0.93
U-ramping                      -76087.38937  1.396     V +0.77,+0.79,+0.77,+0.78,+0.79,+0.77 Ce +0.94,+0.94

Unlike fillings after relaxation of the cell and atoms in r²SCAN+U+D4, polymorph S37. The spin orders are calculated on filling 2
state      atoms  volume (Å³ an atom)  space group  E (eV)        gap (eV)  moments (μB)
filling 1  50     14.538               Cc           -76089.87221  2.07      V +0.77,+0.79,+0.78,+0.77,+0.79,+0.78 Ce +0.94,+0.94
filling 2  50     14.538               Cc           -76089.8723   2.07      V +0.77,+0.79,+0.78,+0.77,+0.79,+0.78 Ce +0.94,+0.94
filling 3  50     14.538               Cc           -76089.8723   2.07      V +0.77,+0.79,+0.78,+0.77,+0.79,+0.78 Ce +0.94,+0.94

The primitive cell to which the supercells and wavevectors below refer, and its spins, polymorph S37
a =   5.4593  -0.0028  -0.0009  (Å; length 5.459)
b =  -2.7268   9.8538  -0.0543  (Å; length 10.224)
c =  -2.7268  -1.4907  13.5228  (Å; length 13.875)
element  fractional position   moment (μB)
V        0.4512 0.0798 0.8056  +0.77
V        0.7793 0.8986 0.6527  +0.79
V        0.3979 0.2977 0.4735  +0.78
V        0.4302 0.5795 0.3060  +0.77
V        0.7683 0.3989 0.1527  +0.79
V        0.3692 0.7981 0.9733  +0.78
Ce       0.0636 0.6064 0.5341  +0.94
Ce       0.0728 0.1070 0.0336  +0.94

The order that is called the lowest from here on, polymorph S37
uddduudu in 100/010/001

Our DFT code, HSE06, polymorph S37, the lowest order, run in supercell 100/010/001
Crystal: 50 atoms, lattice volume = 726.889 Å³
Magnetization: 0.0000 μB (206.0000 up, 206.0000 down)
Absolute magnetization: 8.9282 μB (∫|ρ↑−ρ↓|, with the PAW one-centre terms)
E sigma→0 (E₀):  -75965.634414 eV

Our DFT code, HSE06, polymorph S37, a rival (uduududd in 100/010/001), run in supercell 100/010/001
Crystal: 50 atoms, lattice volume = 726.889 Å³
Magnetization: 0.0000 μB (206.0000 up, 206.0000 down)
Absolute magnetization: 8.9128 μB (∫|ρ↑−ρ↓|, with the PAW one-centre terms)
E sigma→0 (E₀):  -75965.635013 eV

That rival above the lowest order, polymorph S37. It is the closest among the orders that fit one supercell with the lowest, kept their moments before the hybrid and differ from it in the fitted pairs' alignments. The hybrid's difference is rounded to a hundredth of a meV
functional  meV a primitive cell
r²SCAN+U    0.069
HSE06       -0.600

No Monte Carlo for polymorph S37, as the fit doesn't determine the couplings: it misses an order that is left out by over two fifths of the rms energy
range of the orders' energies, a spin, over k_B (K): 12.5

The lowest order after its own relaxation in r²SCAN+U+D4, polymorph S37
state         atoms  volume (Å³ an atom)  space group  E (eV)        gap (eV)  moments (μB)
lowest order  50     14.518               Cc           -76089.87814  2.083     V +0.77,-0.79,-0.78,-0.77,+0.79,+0.78 Ce -0.94,+0.94



Our DFT code, the run with spin–orbit coupling, polymorph S37. Fully relativistic potentials give this energy a zero of its own.
r²SCAN+U gives a shell that isn't half full too little orbital moment, in an f shell by several times, so its orbital and total moments here are unreliable
Magnetization: |M| = 0.0004 μB,  M = (-0.0000, +0.0000, +0.0004) μB
E sigma→0 (E₀):  -76029.781156 eV
--- Hubbard shell moments (per corrected site; Tr N in electrons; μ in μ_B) ---
  shell 0 (V): Tr N=2.7562  μ_S=(+1.0338, +0.0002, +0.0002)  μ_L=(-0.0222, -0.0012, +0.0001)  μ=(+1.0116, -0.0010, +0.0003)
  shell 1 (V): Tr N=2.7836  μ_S=(-1.0626, +0.0001, +0.0002)  μ_L=(+0.0162, +0.0007, +0.0001)  μ=(-1.0464, +0.0008, +0.0003)
  shell 2 (V): Tr N=2.7835  μ_S=(-1.0371, -0.0001, +0.0000)  μ_L=(+0.0211, +0.0083, -0.0090)  μ=(-1.0161, +0.0082, -0.0089)
  shell 3 (V): Tr N=2.7563  μ_S=(-1.0338, +0.0002, +0.0002)  μ_L=(+0.0221, -0.0012, +0.0001)  μ=(-1.0117, -0.0010, +0.0003)
  shell 4 (V): Tr N=2.7836  μ_S=(+1.0627, +0.0001, +0.0002)  μ_L=(-0.0162, +0.0007, +0.0001)  μ=(+1.0465, +0.0008, +0.0003)
  (the other shells' lines are left out)

Our DFT code, high-frequency dielectric response in HSE06, polymorph S37
The run left the spins that it started with, so it sets no share of exact exchange, and the final method is HSE06+D4.

On the structure relaxed in HSE06+D4, polymorph S37 (50 atoms, Cc, 15.034 Å³ an atom). The gaps are between the points of a coarse k-mesh, and so are upper limits
method and order          E (eV)        gap (eV)  net moment (μB)  moments (μB)
HSE06+D4, lowest order    -75970.23143  2.088     0.0              V +0.73,-0.74,-0.73,-0.73,+0.74,+0.73 Ce -0.94,+0.94
HSE06+D4, parallel spins  -75970.20863  2.077     8.0              V +0.73,+0.75,+0.73,+0.73,+0.75,+0.73 Ce +0.94,+0.94

The lowest order's own cell after that relaxation, and its moments over 0.3 μB, polymorph S37
a =   5.5219  -0.0026  -0.0009  (Å; length 5.522)
b =  -2.7577  10.0003  -0.2206  (Å; length 10.376)
c =  -2.7582  -1.7405  13.6530  (Å; length 14.037)
element  fractional position   moment (μB)
V        0.4465 0.0762 0.8072  +0.72
V        0.7752 0.8900 0.6559  -0.74
V        0.3983 0.3047 0.4716  -0.73
V        0.4335 0.5762 0.3073  -0.72
V        0.7672 0.3900 0.1559  +0.74
V        0.3744 0.8047 0.9716  +0.73
Ce       0.0616 0.6041 0.5314  -0.94
Ce       0.0703 0.1041 0.0314  +0.94

### Limits

An order is the lowest only among the collinear ones that were tried, and on the one state of the open shells that they started from. Any temperature is for classical spins with fitted couplings. For an open f shell that isn't half filled, those leave out the shell's large anisotropy, and the temperature is no prediction.

## Thermal expansion and heat capacity of polymorph S37

The phonons here are calculated in the learned interatomic potential that was used for the structure search.

A harmonic crystal doesn't expand. A real one does because its frequencies change with strain, so that straining it can lower the phonons' free energy at the cost of some elastic energy. Two routes are taken. The first expands to first order about the static structure, which gives every direction. The second finds the least of the free energy over several volumes, which also gives the bulk modulus against temperature, but it keeps the static shape of the cell at each volume. Neither includes the change of frequency that the phonons' own amplitudes bring.

### Polymorph S37

The structure (P1, 50 atoms) was taken from DFT and relaxed again in the learned potential, since phonons need a structure at rest in the forces that are used. Its volume went from 13.902 to 14.399 Å³ per atom, a change of 3.6%, and the furthest that an atom moved within the cell was 0.178 Å. The conventional cell is then a = 5.446, b = 10.210 and c = 13.821 Å, with α = 94.0°, β = 101.4° and γ = 105.5°.

The force constants come from moving each of the 50 atoms of the primitive cell by ±0.02 Å along three axes, in a supercell of 3000 atoms whose shortest repeat is 36.2 Å. On a mesh of 12×6×4 wave vectors, which avoids Γ, the frequencies reach 25.71 THz and average 9.38 THz. The lowest is 0.17 THz, so none is imaginary.

The mesh's modes are spread as follows, per atom of the crystal. Each mode is divided among the elements by their shares of its kinetic energy.

| Frequency (THz) | All | F | V | Sb | Ce |
| --- | --- | --- | --- | --- | --- |
| 0.00 to 0.86 | 0.0551 | 0.0342 | 0.0047 | 0.0108 | 0.0053 |
| 0.86 to 1.71 | 0.1560 | 0.0971 | 0.0177 | 0.0276 | 0.0136 |
| 1.71 to 2.57 | 0.1986 | 0.1482 | 0.0228 | 0.0120 | 0.0157 |
| 2.57 to 3.43 | 0.1706 | 0.1368 | 0.0156 | 0.0046 | 0.0136 |
| 3.43 to 4.29 | 0.1917 | 0.1481 | 0.0152 | 0.0048 | 0.0235 |
| 4.29 to 5.14 | 0.1888 | 0.1565 | 0.0120 | 0.0032 | 0.0170 |
| 5.14 to 6.00 | 0.1814 | 0.1584 | 0.0125 | 0.0016 | 0.0089 |
| 6.00 to 6.86 | 0.1621 | 0.1436 | 0.0105 | 0.0018 | 0.0062 |
| 6.86 to 7.72 | 0.1724 | 0.1483 | 0.0185 | 0.0024 | 0.0032 |
| 7.72 to 8.57 | 0.1807 | 0.1552 | 0.0118 | 0.0120 | 0.0017 |
| 8.57 to 9.43 | 0.2053 | 0.1644 | 0.0271 | 0.0104 | 0.0034 |
| 9.43 to 10.29 | 0.1942 | 0.1590 | 0.0280 | 0.0026 | 0.0047 |
| 10.29 to 11.14 | 0.0367 | 0.0293 | 0.0066 | 0.0003 | 0.0004 |
| 11.14 to 12.00 | 0.1067 | 0.0709 | 0.0315 | 0.0022 | 0.0021 |
| 12.00 to 12.86 | 0.0400 | 0.0343 | 0.0056 | 0.0001 | 0.0000 |
| 13.72 to 14.57 | 0.0387 | 0.0349 | 0.0036 | 0.0002 | 0.0000 |
| 14.57 to 15.43 | 0.0864 | 0.0720 | 0.0141 | 0.0002 | 0.0001 |
| 15.43 to 16.29 | 0.0681 | 0.0535 | 0.0142 | 0.0002 | 0.0001 |
| 16.29 to 17.15 | 0.0597 | 0.0486 | 0.0099 | 0.0011 | 0.0000 |
| 17.15 to 18.00 | 0.0361 | 0.0304 | 0.0055 | 0.0002 | 0.0001 |
| 18.00 to 18.86 | 0.0310 | 0.0234 | 0.0074 | 0.0001 | 0.0001 |
| 18.86 to 19.72 | 0.0765 | 0.0667 | 0.0092 | 0.0005 | 0.0001 |
| 19.72 to 20.57 | 0.0435 | 0.0391 | 0.0029 | 0.0014 | 0.0000 |
| 20.57 to 21.43 | 0.1174 | 0.1039 | 0.0029 | 0.0105 | 0.0001 |
| 21.43 to 22.29 | 0.0668 | 0.0499 | 0.0085 | 0.0083 | 0.0000 |
| 22.29 to 23.15 | 0.0315 | 0.0230 | 0.0081 | 0.0004 | 0.0000 |
| 23.15 to 24.00 | 0.0243 | 0.0191 | 0.0051 | 0.0001 | 0.0000 |
| 24.00 to 24.86 | 0.0487 | 0.0309 | 0.0177 | 0.0001 | 0.0000 |
| 24.86 to 25.72 | 0.0312 | 0.0203 | 0.0109 | 0.0001 | 0.0000 |

#### Heat capacity and entropy

With x = hν/kT, a mode adds k·x²eˣ/(eˣ − 1)² to the heat capacity, k[x/(eˣ − 1) − ln(1 − e⁻ˣ)] to the entropy, and hν/2 + kT ln(1 − e⁻ˣ) to the free energy. These are averaged over the mesh, and given per atom. The mean square frequency is 131.38 THz², which corresponds to a Debye temperature of (h/k)·√(5⟨ν²⟩/3) = 710 K.

| T (K) | Free energy (meV) | Energy (meV) | Entropy (k) | Cv (k) | Cv (J/(g K)) |
| --- | --- | --- | --- | --- | --- |
| 0 | 58.21 | 58.21 | 0.0000 | 0.0000 | 0.0000 |
| 30 | 58.06 | 58.49 | 0.1660 | 0.2963 | 0.0775 |
| 40 | 57.88 | 58.81 | 0.2708 | 0.4396 | 0.1150 |
| 50 | 57.60 | 59.25 | 0.3843 | 0.5834 | 0.1526 |
| 75 | 56.44 | 60.89 | 0.6872 | 0.9289 | 0.2430 |
| 100 | 54.63 | 63.22 | 0.9971 | 1.2311 | 0.3220 |
| 125 | 52.15 | 66.15 | 1.2997 | 1.4829 | 0.3879 |
| 150 | 49.04 | 69.58 | 1.5891 | 1.6915 | 0.4425 |
| 200 | 41.02 | 77.60 | 2.1223 | 2.0126 | 0.5264 |
| 250 | 30.83 | 86.79 | 2.5975 | 2.2418 | 0.5864 |
| 300 | 18.71 | 96.83 | 3.0216 | 2.4073 | 0.6297 |
| 350 | 4.86 | 107.47 | 3.4023 | 2.5282 | 0.6613 |
| 400 | −10.55 | 118.57 | 3.7460 | 2.6179 | 0.6848 |
| 450 | −27.38 | 130.00 | 4.0584 | 2.6855 | 0.7025 |
| 500 | −45.49 | 141.69 | 4.3442 | 2.7375 | 0.7160 |
| 600 | −85.16 | 165.61 | 4.8502 | 2.8100 | 0.7350 |
| 700 | −128.88 | 190.04 | 5.2871 | 2.8568 | 0.7473 |
| 800 | −176.13 | 214.81 | 5.6708 | 2.8885 | 0.7555 |
| 900 | −226.50 | 239.80 | 6.0124 | 2.9108 | 0.7614 |
| 1000 | −279.65 | 264.96 | 6.3200 | 2.9271 | 0.7657 |

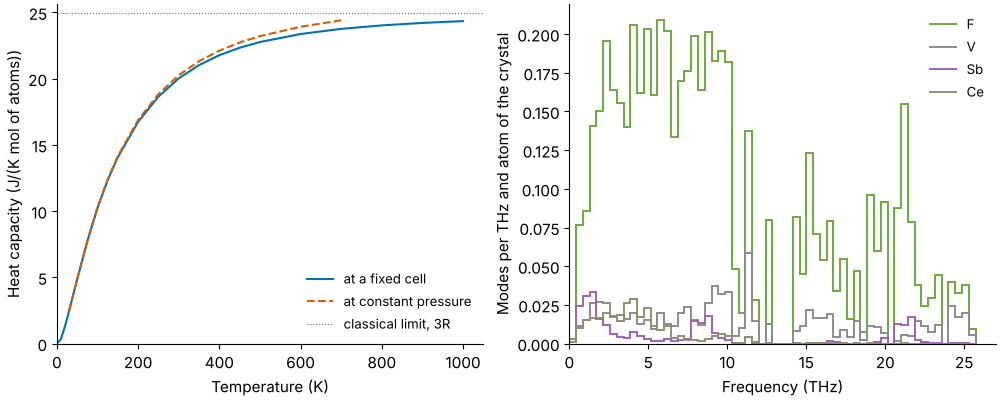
The lattice's heat capacity in S37 (left), and the density of the phonons from which it comes, divided among the elements by their shares of each mode's kinetic energy (right). The curve at constant pressure ends before the strain from warming passes 1.7% in the mean or 3% in one direction.

#### Stiffness

The cell was strained by ±0.6% in each of the six Voigt directions, with shears as engineering strains, and its atoms were relaxed each time. x, y and z are the Cartesian axes in which the conventional cell's unit vectors are a = (1.000, 0.000, 0.000), b = (−0.266, 0.964, −0.012), c = (−0.197, −0.115, 0.974). Stresses are in GPa, and positive in tension.

| Strain | xx | yy | zz | yz | xz | xy | Energy (meV/atom) | Largest shift (Å) |
| --- | --- | --- | --- | --- | --- | --- | --- | --- |
| +xx | 0.206 | 0.064 | 0.065 | 0.047 | 0.000 | 0.000 | 0.057 | 0.034 |
| −xx | −0.226 | −0.072 | −0.072 | −0.053 | 0.000 | 0.000 | 0.063 | 0.031 |
| +yy | 0.065 | 0.206 | 0.048 | 0.066 | 0.000 | 0.000 | 0.059 | 0.026 |
| −yy | −0.071 | −0.223 | −0.052 | −0.067 | 0.000 | 0.000 | 0.059 | 0.025 |
| +zz | 0.065 | 0.049 | 0.232 | 0.031 | 0.000 | 0.000 | 0.063 | 0.026 |
| −zz | −0.071 | −0.052 | −0.241 | −0.029 | 0.000 | 0.000 | 0.064 | 0.026 |
| +yz | 0.049 | 0.066 | 0.029 | 0.067 | 0.000 | 0.000 | 0.021 | 0.016 |
| −yz | −0.052 | −0.067 | −0.031 | −0.066 | 0.000 | 0.000 | 0.020 | 0.015 |
| +xz | 0.000 | −0.001 | 0.000 | 0.000 | 0.177 | 0.100 | 0.050 | 0.017 |
| −xz | 0.000 | −0.001 | 0.001 | 0.000 | −0.177 | −0.100 | 0.050 | 0.017 |
| +xy | −0.001 | −0.001 | 0.000 | 0.000 | 0.100 | 0.089 | 0.024 | 0.023 |
| −xy | −0.001 | −0.001 | 0.000 | 0.000 | −0.100 | −0.090 | 0.027 | 0.023 |

Each column of the stiffness is the difference between two such stresses over 0.012. So C₁₁ = (0.206 − (−0.226))/0.012 = 36.0 GPa. Making the matrix symmetric and giving it the relaxed structure's symmetry changes no entry by more than 0.1 GPa.

| C (GPa) | xx | yy | zz | yz | xz | xy |
| --- | --- | --- | --- | --- | --- | --- |
| xx | 36.0 | 11.3 | 11.4 | 8.3 | 0.0 | 0.0 |
| yy | 11.3 | 35.8 | 8.3 | 11.1 | 0.0 | 0.0 |
| zz | 11.4 | 8.3 | 39.4 | 5.0 | 0.0 | 0.0 |
| yz | 8.3 | 11.1 | 5.0 | 11.1 | 0.0 | 0.0 |
| xz | 0.0 | 0.0 | 0.0 | 0.0 | 29.4 | 16.7 |
| xy | 0.0 | 0.0 | 0.0 | 0.0 | 16.7 | 14.9 |

Its least eigenvalue is 4.0 GPa, so it resists every strain. Its inverse is the compliance S, and one over the sum of S's upper left nine entries is the static bulk modulus under even pressure, 12.7 GPa.

#### Grüneisen parameters

The force constants were calculated again in each of the twelve strained cells. A mode with eigenvector e and angular frequency ω then has γᵢ = −⟨e|∂D/∂εᵢ|e⟩/(2ω²) = −∂ln ω/∂εᵢ, where D is the dynamical matrix, and its volume parameter is the mean of γ along x, y and z. The optical modes at Γ are these. Each tensor is given the relaxed structure's symmetry, since a supercell can have less. Modes within 0.005 THz share their mean. No separate long-range electric term is added to the phonons, so the splitting of longitudinal from transverse optical modes is missing at Γ and rough near it.

| Mode | THz | Mostly | γ xx | γ yy | γ zz | γ volume |
| --- | --- | --- | --- | --- | --- | --- |
| 4 | 0.54 | F 54% | −1.42 | −5.60 | −7.00 | −4.67 |
| 5 | 0.77 | F 53% | 1.49 | −1.24 | −0.67 | −0.14 |
| 6 | 0.95 | F 51% | 2.08 | −0.71 | 0.37 | 0.58 |
| 7 | 1.19 | F 66% | 0.81 | 0.96 | −0.19 | 0.52 |
| 8 | 1.32 | F 84% | 2.62 | 0.37 | −4.50 | −0.50 |
| 9 | 1.42 | F 65% | 0.22 | 4.94 | −0.51 | 1.55 |
| 10 | 1.58 | F 70% | 0.56 | 3.57 | 1.08 | 1.74 |
| 11 | 1.62 | F 78% | 1.98 | 2.05 | −1.58 | 0.81 |
| 12 | 1.77 | F 65% | −1.11 | −0.08 | −1.40 | −0.86 |
| 13 | 1.86 | F 76% | 0.25 | 0.62 | −0.21 | 0.22 |
| 14 | 1.91 | F 79% | 1.73 | 1.59 | −0.58 | 0.91 |
| 15 | 2.05 | F 79% | 2.52 | 1.03 | 2.79 | 2.11 |
| 16 | 2.09 | F 86% | 1.19 | 0.86 | 0.16 | 0.74 |
| 17 | 2.13 | F 79% | 1.78 | 1.15 | 3.01 | 1.98 |
| 18 | 2.19 | F 93% | 0.02 | 0.24 | −0.69 | −0.14 |
| 19 | 2.30 | F 66% | 2.05 | 1.09 | 1.41 | 1.52 |
| 20 | 2.30 | F 70% | 0.20 | 0.64 | 2.19 | 1.01 |
| 21 | 2.48 | F 72% | 0.65 | 0.83 | 0.39 | 0.62 |
| 22 | 2.53 | F 78% | 0.87 | 1.31 | 1.32 | 1.17 |
| 23 | 2.75 | F 83% | 0.38 | 1.73 | 0.80 | 0.97 |
| 24 | 2.82 | F 87% | 0.73 | 1.49 | 1.36 | 1.19 |
| 25 | 2.92 | F 74% | −0.61 | 0.18 | 0.76 | 0.11 |
| 26 | 2.99 | F 88% | 0.41 | 0.44 | 1.76 | 0.87 |
| 27 | 3.02 | F 90% | 0.39 | 0.09 | 0.85 | 0.44 |
| 28 | 3.21 | F 83% | 0.90 | 1.06 | 1.33 | 1.10 |
| 29 | 3.32 | F 79% | 1.34 | 0.40 | 1.86 | 1.20 |
| 30 | 3.59 | F 74% | −0.55 | 0.58 | 1.21 | 0.41 |
| 31 | 3.70 | F 84% | 0.52 | 0.46 | 1.05 | 0.68 |
| 32 | 3.78 | F 81% | 1.28 | 1.24 | 2.20 | 1.57 |
| 33 | 3.84 | F 88% | 0.55 | 0.75 | 0.83 | 0.71 |
| 34 | 3.85 | F 77% | −0.19 | 0.20 | 0.57 | 0.20 |
| 35 | 3.91 | F 58% | 0.60 | −0.14 | 0.83 | 0.43 |
| 36 | 4.03 | F 82% | 0.77 | 0.87 | 0.99 | 0.88 |
| 37 | 4.08 | F 75% | −0.57 | 1.58 | 0.24 | 0.42 |
| 38 | 4.11 | F 83% | 0.62 | 0.81 | 0.40 | 0.61 |
| 39 | 4.18 | F 88% | 0.09 | 0.95 | 0.57 | 0.54 |
| 40 | 4.28 | F 73% | 0.18 | 0.55 | 0.36 | 0.36 |
| 41 | 4.41 | F 82% | 1.37 | 0.77 | 1.33 | 1.16 |
| 42 | 4.54 | F 78% | 1.33 | 1.59 | 0.90 | 1.27 |
| 43 | 4.61 | F 92% | 0.62 | 0.76 | 1.03 | 0.80 |
| 44 | 4.70 | F 84% | 1.73 | 0.71 | 1.39 | 1.28 |
| 45 | 4.83 | F 77% | −0.25 | 0.38 | 0.14 | 0.09 |
| 46 | 4.91 | F 84% | 0.52 | 0.77 | 1.01 | 0.77 |
| 47 | 5.02 | F 73% | 0.83 | 0.66 | 0.97 | 0.82 |
| 48 | 5.03 | F 81% | 0.31 | 0.14 | 0.46 | 0.30 |
| 49 | 5.23 | F 89% | 0.87 | 0.41 | 1.73 | 1.00 |
| 50 | 5.29 | F 81% | 1.06 | 0.55 | 1.45 | 1.02 |
| 51 | 5.43 | F 92% | 0.80 | 0.36 | 1.54 | 0.90 |
| 52 | 5.45 | F 87% | 0.91 | 0.21 | 1.05 | 0.72 |
| 53 | 5.68 | F 84% | 0.71 | 0.41 | 0.79 | 0.64 |
| 54 | 5.74 | F 85% | 0.66 | 0.05 | 0.63 | 0.45 |
| 55 | 5.81 | F 91% | 0.76 | 0.50 | 1.15 | 0.80 |
| 56 | 5.90 | F 96% | 0.68 | 0.76 | 0.92 | 0.79 |
| 57 | 5.94 | F 94% | 0.90 | 0.59 | 0.17 | 0.55 |
| 58 | 5.98 | F 87% | 1.09 | 0.73 | 1.02 | 0.95 |
| 59 | 6.08 | F 97% | 0.27 | 0.34 | 0.04 | 0.22 |
| 60 | 6.25 | F 88% | 0.31 | 0.45 | 0.57 | 0.44 |
| 61 | 6.30 | F 82% | 0.35 | 0.12 | 0.56 | 0.34 |
| 62 | 6.33 | F 83% | 0.83 | 0.26 | 0.60 | 0.56 |
| 63 | 6.63 | F 81% | 0.37 | 0.29 | 0.58 | 0.41 |
| 64 | 6.71 | F 89% | 0.21 | 0.14 | 0.29 | 0.21 |
| 65 | 6.83 | F 93% | 0.33 | 0.45 | 0.38 | 0.38 |
| 66 | 6.88 | F 90% | 0.70 | 0.59 | 0.58 | 0.62 |
| 67 | 6.97 | F 80% | 0.70 | 0.48 | 0.39 | 0.52 |
| 68 | 6.97 | F 83% | 0.70 | 0.48 | 0.39 | 0.52 |
| 69 | 7.14 | F 82% | 0.34 | −0.01 | 0.17 | 0.16 |
| 70 | 7.26 | F 80% | 0.76 | 0.14 | 0.19 | 0.37 |
| 71 | 7.62 | F 75% | 0.28 | 0.00 | 0.37 | 0.22 |
| 72 | 7.63 | F 83% | 0.44 | 0.13 | 0.46 | 0.35 |
| 73 | 7.69 | F 90% | 0.67 | 0.08 | −0.16 | 0.19 |
| 74 | 7.73 | F 90% | 0.65 | 0.14 | −0.16 | 0.21 |
| 75 | 7.89 | F 87% | 0.35 | 0.16 | 0.09 | 0.20 |
| 76 | 7.98 | F 85% | 0.11 | 0.04 | 0.13 | 0.09 |
| 77 | 8.00 | F 85% | 0.14 | 0.19 | −0.10 | 0.08 |
| 78 | 8.09 | F 92% | 0.31 | 0.25 | 0.02 | 0.20 |
| 79 | 8.14 | F 82% | 0.99 | 0.39 | 0.47 | 0.61 |
| 80 | 8.29 | F 88% | 0.20 | 0.19 | 0.27 | 0.22 |
| 81 | 8.35 | F 87% | 0.54 | 0.43 | 0.36 | 0.44 |
| 82 | 8.46 | F 96% | 0.47 | 0.33 | 0.33 | 0.38 |
| 83 | 8.62 | F 89% | 0.03 | 0.27 | 0.31 | 0.20 |
| 84 | 8.73 | F 79% | 0.23 | 0.23 | 0.29 | 0.25 |
| 85 | 8.77 | F 85% | 0.32 | 0.41 | 0.20 | 0.31 |
| 86 | 8.79 | F 93% | 1.08 | 0.56 | 0.83 | 0.82 |
| 87 | 8.88 | F 71% | 0.51 | 0.26 | 0.40 | 0.39 |
| 88 | 9.08 | F 74% | 0.33 | 0.40 | 0.34 | 0.36 |
| 89 | 9.08 | F 85% | 0.33 | 0.40 | 0.34 | 0.36 |
| 90 | 9.15 | F 86% | 0.23 | 0.26 | 0.20 | 0.23 |
| 91 | 9.21 | F 68% | 0.49 | 0.66 | 0.27 | 0.47 |
| 92 | 9.31 | F 72% | 0.34 | 0.40 | 0.41 | 0.38 |
| 93 | 9.33 | F 86% | 0.34 | 0.17 | 0.46 | 0.32 |
| 94 | 9.44 | F 86% | 0.41 | 0.13 | 0.49 | 0.34 |
| 95 | 9.68 | F 78% | 0.32 | 0.37 | 0.26 | 0.32 |
| 96 | 9.70 | F 83% | 0.23 | 0.59 | 0.45 | 0.42 |
| 97 | 9.79 | F 95% | 0.03 | 0.03 | 0.19 | 0.09 |
| 98 | 9.83 | F 94% | 0.11 | −0.04 | 0.22 | 0.10 |
| 99 | 9.93 | F 73% | 0.42 | 0.38 | 0.39 | 0.40 |
| 100 | 9.96 | F 75% | 0.57 | 0.46 | 0.61 | 0.54 |
| 101 | 10.13 | F 70% | 0.31 | 0.01 | 0.17 | 0.16 |
| 102 | 10.21 | F 70% | 0.46 | 0.01 | 0.34 | 0.27 |
| 103 | 10.32 | F 88% | 0.25 | 0.03 | 0.27 | 0.18 |
| 104 | 10.33 | F 89% | 0.34 | 0.18 | 0.29 | 0.27 |
| 105 | 10.76 | F 67% | 0.99 | 0.53 | 0.60 | 0.71 |
| 106 | 10.88 | F 62% | 0.89 | 0.57 | 0.60 | 0.69 |
| 107 | 11.25 | F 67% | 0.72 | 0.46 | 0.44 | 0.54 |
| 108 | 11.25 | F 67% | 0.72 | 0.46 | 0.44 | 0.54 |
| 109 | 11.38 | F 67% | 0.61 | 0.49 | 0.45 | 0.52 |
| 110 | 11.44 | F 60% | 0.82 | 0.43 | 0.46 | 0.57 |
| 111 | 12.70 | F 84% | 0.53 | 0.73 | 0.11 | 0.45 |
| 112 | 12.71 | F 85% | 0.49 | 0.76 | 0.09 | 0.44 |
| 113 | 14.38 | F 90% | 0.20 | 0.37 | 0.28 | 0.28 |
| 114 | 14.46 | F 90% | 0.16 | 0.40 | 0.30 | 0.28 |
| 115 | 14.75 | F 80% | 0.51 | 0.33 | 0.48 | 0.44 |
| 116 | 15.07 | F 82% | 0.45 | 0.40 | 0.51 | 0.45 |
| 117 | 15.14 | F 91% | 0.44 | 0.46 | 0.44 | 0.45 |
| 118 | 15.21 | F 87% | 0.50 | 0.25 | 0.51 | 0.42 |
| 119 | 15.31 | F 85% | 0.40 | 0.67 | 0.47 | 0.51 |
| 120 | 15.55 | F 85% | 0.26 | 0.74 | 0.48 | 0.49 |
| 121 | 15.77 | F 75% | 0.51 | 0.32 | 0.44 | 0.42 |
| 122 | 16.18 | F 73% | 0.21 | 0.23 | 0.45 | 0.29 |
| 123 | 16.35 | F 69% | 0.09 | 0.20 | 0.54 | 0.28 |
| 124 | 16.76 | F 92% | 0.11 | 0.43 | 0.46 | 0.34 |
| 125 | 16.78 | F 90% | 0.17 | 0.49 | 0.48 | 0.38 |
| 126 | 17.00 | F 80% | 0.33 | 0.37 | 0.37 | 0.36 |
| 127 | 17.52 | F 81% | 0.23 | 0.29 | 0.31 | 0.28 |
| 128 | 18.23 | F 68% | 0.12 | 0.06 | 0.28 | 0.15 |
| 129 | 18.97 | F 90% | 0.16 | 0.11 | 0.06 | 0.11 |
| 130 | 19.02 | F 93% | 0.07 | 0.10 | 0.01 | 0.06 |
| 131 | 19.44 | F 90% | 0.05 | 0.10 | 0.14 | 0.10 |
| 132 | 19.71 | F 91% | −0.03 | 0.10 | 0.02 | 0.03 |
| 133 | 20.02 | F 93% | 0.04 | 0.11 | 0.07 | 0.07 |
| 134 | 20.04 | F 80% | 0.13 | 0.10 | 0.15 | 0.13 |
| 135 | 20.69 | F 86% | 0.07 | 0.11 | 0.06 | 0.08 |
| 136 | 20.74 | F 84% | 0.08 | 0.09 | 0.06 | 0.08 |
| 137 | 20.96 | F 86% | 0.11 | −0.01 | 0.24 | 0.11 |
| 138 | 21.04 | F 86% | 0.07 | −0.02 | 0.18 | 0.08 |
| 139 | 21.33 | F 87% | 0.00 | −0.06 | 0.02 | −0.01 |
| 140 | 21.43 | F 89% | −0.03 | −0.03 | 0.00 | −0.02 |
| 141 | 21.54 | F 84% | 0.00 | −0.01 | 0.05 | 0.01 |
| 142 | 21.84 | F 72% | −0.04 | −0.11 | 0.07 | −0.02 |
| 143 | 21.88 | F 79% | 0.06 | 0.02 | 0.10 | 0.06 |
| 144 | 22.38 | F 68% | 0.12 | −0.09 | 0.18 | 0.07 |
| 145 | 23.02 | F 82% | 0.03 | −0.04 | 0.04 | 0.01 |
| 146 | 23.18 | F 79% | −0.11 | −0.02 | 0.04 | −0.03 |
| 147 | 24.23 | F 62% | −0.08 | −0.09 | −0.02 | −0.06 |
| 148 | 24.64 | F 64% | −0.04 | −0.06 | 0.03 | −0.02 |
| 149 | 25.09 | F 63% | −0.01 | −0.02 | −0.01 | −0.01 |
| 150 | 25.20 | F 65% | −0.03 | −0.01 | 0.05 | 0.00 |

Over the whole mesh, with the branches numbered by frequency at each wave vector:

| Branch | Range (THz) | Mean γ | Its standard deviation | Heat capacity at 300 K (k) | Mostly |
| --- | --- | --- | --- | --- | --- |
| 1 | 0.17 to 0.73 | 0.90 | 1.30 | 0.999 | F 65% |
| 2 | 0.26 to 0.80 | 0.40 | 0.89 | 0.999 | F 67% |
| 3 | 0.37 to 1.14 | 0.54 | 0.93 | 0.998 | F 55% |
| 4 | 0.59 to 1.22 | 0.80 | 0.94 | 0.998 | F 55% |
| 5 | 0.73 to 1.33 | 0.47 | 0.62 | 0.997 | F 58% |
| 6 | 0.89 to 1.40 | 0.77 | 0.55 | 0.997 | F 58% |
| 7 | 1.20 to 1.51 | 0.40 | 0.58 | 0.996 | F 62% |
| 8 | 1.26 to 1.56 | 0.39 | 0.56 | 0.996 | F 64% |
| 9 | 1.35 to 1.65 | 0.44 | 0.65 | 0.995 | F 68% |
| 10 | 1.40 to 1.76 | 0.56 | 0.54 | 0.995 | F 65% |
| 11 | 1.51 to 1.87 | 0.71 | 0.49 | 0.994 | F 70% |
| 12 | 1.55 to 1.95 | 0.79 | 0.49 | 0.993 | F 67% |
| 13 | 1.80 to 2.02 | 0.24 | 0.39 | 0.992 | F 72% |
| 14 | 1.83 to 2.09 | 0.59 | 0.36 | 0.992 | F 72% |
| 15 | 1.99 to 2.23 | 0.75 | 0.26 | 0.991 | F 75% |
| 16 | 2.07 to 2.30 | 0.79 | 0.27 | 0.990 | F 79% |
| 17 | 2.13 to 2.37 | 0.84 | 0.36 | 0.989 | F 80% |
| 18 | 2.20 to 2.40 | 0.81 | 0.37 | 0.989 | F 79% |
| 19 | 2.26 to 2.53 | 0.61 | 0.30 | 0.988 | F 74% |
| 20 | 2.29 to 2.66 | 0.67 | 0.30 | 0.987 | F 73% |
| 21 | 2.43 to 2.71 | 0.62 | 0.17 | 0.986 | F 77% |
| 22 | 2.47 to 2.79 | 0.79 | 0.20 | 0.985 | F 79% |
| 23 | 2.72 to 2.90 | 0.79 | 0.17 | 0.983 | F 80% |
| 24 | 2.81 to 2.97 | 0.77 | 0.21 | 0.982 | F 80% |
| 25 | 2.90 to 3.04 | 0.79 | 0.21 | 0.981 | F 82% |
| 26 | 2.96 to 3.16 | 0.83 | 0.21 | 0.980 | F 82% |
| 27 | 3.03 to 3.26 | 0.85 | 0.25 | 0.979 | F 82% |
| 28 | 3.16 to 3.31 | 0.82 | 0.24 | 0.978 | F 81% |
| 29 | 3.20 to 3.45 | 0.77 | 0.25 | 0.976 | F 78% |
| 30 | 3.39 to 3.59 | 0.53 | 0.17 | 0.974 | F 74% |
| 31 | 3.55 to 3.72 | 0.52 | 0.20 | 0.973 | F 75% |
| 32 | 3.57 to 3.78 | 0.55 | 0.27 | 0.972 | F 75% |
| 33 | 3.74 to 3.90 | 0.60 | 0.12 | 0.969 | F 78% |
| 34 | 3.80 to 3.98 | 0.60 | 0.12 | 0.968 | F 78% |
| 35 | 3.91 to 4.05 | 0.52 | 0.15 | 0.967 | F 74% |
| 36 | 3.94 to 4.14 | 0.51 | 0.16 | 0.966 | F 77% |
| 37 | 3.99 to 4.26 | 0.53 | 0.18 | 0.964 | F 82% |
| 38 | 4.04 to 4.29 | 0.60 | 0.18 | 0.963 | F 81% |
| 39 | 4.19 to 4.45 | 0.73 | 0.18 | 0.961 | F 83% |
| 40 | 4.24 to 4.48 | 0.63 | 0.20 | 0.960 | F 80% |
| 41 | 4.40 to 4.60 | 0.96 | 0.22 | 0.958 | F 83% |
| 42 | 4.51 to 4.65 | 1.05 | 0.21 | 0.956 | F 83% |
| 43 | 4.60 to 4.78 | 0.98 | 0.21 | 0.954 | F 84% |
| 44 | 4.65 to 4.84 | 0.91 | 0.25 | 0.953 | F 83% |
| 45 | 4.80 to 4.89 | 0.62 | 0.22 | 0.951 | F 81% |
| 46 | 4.84 to 4.99 | 0.63 | 0.16 | 0.950 | F 82% |
| 47 | 4.95 to 5.09 | 0.66 | 0.14 | 0.948 | F 85% |
| 48 | 5.01 to 5.13 | 0.76 | 0.16 | 0.947 | F 85% |
| 49 | 5.12 to 5.26 | 0.84 | 0.18 | 0.944 | F 87% |
| 50 | 5.20 to 5.31 | 0.89 | 0.20 | 0.943 | F 84% |
| 51 | 5.36 to 5.53 | 0.74 | 0.09 | 0.939 | F 90% |
| 52 | 5.40 to 5.58 | 0.73 | 0.10 | 0.938 | F 89% |
| 53 | 5.65 to 5.75 | 0.58 | 0.07 | 0.933 | F 86% |
| 54 | 5.71 to 5.79 | 0.57 | 0.07 | 0.932 | F 86% |
| 55 | 5.77 to 5.92 | 0.57 | 0.15 | 0.930 | F 88% |
| 56 | 5.81 to 5.96 | 0.73 | 0.21 | 0.929 | F 89% |
| 57 | 5.92 to 6.03 | 0.71 | 0.20 | 0.927 | F 86% |
| 58 | 5.95 to 6.13 | 0.80 | 0.12 | 0.926 | F 85% |
| 59 | 6.06 to 6.17 | 0.41 | 0.11 | 0.924 | F 91% |
| 60 | 6.10 to 6.25 | 0.58 | 0.17 | 0.923 | F 90% |
| 61 | 6.24 to 6.36 | 0.46 | 0.10 | 0.919 | F 88% |
| 62 | 6.34 to 6.43 | 0.55 | 0.10 | 0.917 | F 88% |
| 63 | 6.44 to 6.66 | 0.51 | 0.15 | 0.913 | F 87% |
| 64 | 6.55 to 6.71 | 0.57 | 0.16 | 0.911 | F 87% |
| 65 | 6.81 to 6.86 | 0.52 | 0.06 | 0.906 | F 92% |
| 66 | 6.83 to 6.92 | 0.56 | 0.05 | 0.905 | F 91% |
| 67 | 6.93 to 7.04 | 0.50 | 0.05 | 0.902 | F 86% |
| 68 | 6.95 to 7.11 | 0.45 | 0.04 | 0.901 | F 86% |
| 69 | 7.14 to 7.33 | 0.44 | 0.14 | 0.896 | F 84% |
| 70 | 7.19 to 7.38 | 0.43 | 0.12 | 0.894 | F 83% |
| 71 | 7.39 to 7.67 | 0.33 | 0.19 | 0.887 | F 85% |
| 72 | 7.40 to 7.70 | 0.34 | 0.20 | 0.886 | F 87% |
| 73 | 7.56 to 7.74 | 0.21 | 0.07 | 0.884 | F 86% |
| 74 | 7.57 to 7.84 | 0.21 | 0.04 | 0.883 | F 86% |
| 75 | 7.67 to 7.98 | 0.28 | 0.08 | 0.879 | F 89% |
| 76 | 7.70 to 8.00 | 0.26 | 0.10 | 0.878 | F 88% |
| 77 | 7.86 to 8.10 | 0.26 | 0.10 | 0.875 | F 84% |
| 78 | 7.90 to 8.19 | 0.28 | 0.10 | 0.873 | F 84% |
| 79 | 8.07 to 8.32 | 0.30 | 0.17 | 0.870 | F 86% |
| 80 | 8.12 to 8.33 | 0.26 | 0.14 | 0.868 | F 88% |
| 81 | 8.31 to 8.41 | 0.29 | 0.08 | 0.864 | F 87% |
| 82 | 8.35 to 8.51 | 0.30 | 0.10 | 0.862 | F 89% |
| 83 | 8.42 to 8.71 | 0.26 | 0.06 | 0.858 | F 82% |
| 84 | 8.45 to 8.75 | 0.30 | 0.08 | 0.856 | F 80% |
| 85 | 8.61 to 8.83 | 0.33 | 0.12 | 0.853 | F 83% |
| 86 | 8.67 to 8.87 | 0.35 | 0.13 | 0.851 | F 82% |
| 87 | 8.79 to 9.02 | 0.27 | 0.06 | 0.848 | F 79% |
| 88 | 8.85 to 9.06 | 0.25 | 0.05 | 0.846 | F 82% |
| 89 | 8.91 to 9.11 | 0.35 | 0.05 | 0.843 | F 75% |
| 90 | 9.01 to 9.16 | 0.32 | 0.05 | 0.840 | F 81% |
| 91 | 9.12 to 9.36 | 0.36 | 0.05 | 0.838 | F 80% |
| 92 | 9.16 to 9.40 | 0.37 | 0.04 | 0.835 | F 77% |
| 93 | 9.27 to 9.45 | 0.35 | 0.03 | 0.832 | F 77% |
| 94 | 9.33 to 9.59 | 0.36 | 0.06 | 0.829 | F 80% |
| 95 | 9.51 to 9.68 | 0.38 | 0.05 | 0.825 | F 77% |
| 96 | 9.55 to 9.70 | 0.34 | 0.07 | 0.823 | F 81% |
| 97 | 9.66 to 9.81 | 0.23 | 0.09 | 0.821 | F 86% |
| 98 | 9.71 to 9.83 | 0.21 | 0.04 | 0.819 | F 85% |
| 99 | 9.85 to 9.96 | 0.21 | 0.11 | 0.815 | F 89% |
| 100 | 9.89 to 9.99 | 0.26 | 0.11 | 0.814 | F 86% |
| 101 | 10.07 to 10.16 | 0.19 | 0.02 | 0.808 | F 73% |
| 102 | 10.09 to 10.23 | 0.22 | 0.03 | 0.806 | F 74% |
| 103 | 10.23 to 10.32 | 0.20 | 0.01 | 0.802 | F 89% |
| 104 | 10.25 to 10.33 | 0.19 | 0.01 | 0.801 | F 89% |
| 105 | 10.80 to 11.37 | 0.69 | 0.03 | 0.772 | F 68% |
| 106 | 10.86 to 11.40 | 0.68 | 0.02 | 0.770 | F 67% |
| 107 | 11.23 to 11.55 | 0.62 | 0.04 | 0.764 | F 67% |
| 108 | 11.25 to 11.60 | 0.59 | 0.05 | 0.762 | F 68% |
| 109 | 11.38 to 11.67 | 0.60 | 0.05 | 0.759 | F 64% |
| 110 | 11.42 to 11.77 | 0.60 | 0.04 | 0.757 | F 63% |
| 111 | 12.70 to 12.82 | 0.44 | 0.01 | 0.715 | F 86% |
| 112 | 12.71 to 12.86 | 0.44 | 0.01 | 0.714 | F 85% |
| 113 | 14.37 to 14.51 | 0.31 | 0.02 | 0.652 | F 91% |
| 114 | 14.42 to 14.62 | 0.33 | 0.02 | 0.650 | F 90% |
| 115 | 14.76 to 15.01 | 0.43 | 0.01 | 0.637 | F 79% |
| 116 | 14.95 to 15.14 | 0.46 | 0.02 | 0.630 | F 82% |
| 117 | 15.11 to 15.32 | 0.46 | 0.02 | 0.624 | F 86% |
| 118 | 15.21 to 15.42 | 0.46 | 0.03 | 0.619 | F 85% |
| 119 | 15.30 to 15.57 | 0.45 | 0.04 | 0.615 | F 83% |
| 120 | 15.40 to 15.65 | 0.45 | 0.04 | 0.612 | F 80% |
| 121 | 15.76 to 16.24 | 0.40 | 0.03 | 0.595 | F 77% |
| 122 | 16.01 to 16.48 | 0.35 | 0.04 | 0.586 | F 77% |
| 123 | 16.33 to 16.68 | 0.35 | 0.03 | 0.576 | F 76% |
| 124 | 16.52 to 16.77 | 0.36 | 0.03 | 0.570 | F 83% |
| 125 | 16.78 to 17.28 | 0.34 | 0.02 | 0.555 | F 87% |
| 126 | 16.95 to 17.42 | 0.36 | 0.01 | 0.550 | F 85% |
| 127 | 17.55 to 18.30 | 0.21 | 0.03 | 0.522 | F 78% |
| 128 | 17.87 to 18.54 | 0.18 | 0.02 | 0.512 | F 74% |
| 129 | 18.87 to 19.21 | 0.11 | 0.02 | 0.488 | F 90% |
| 130 | 18.94 to 19.25 | 0.11 | 0.02 | 0.486 | F 90% |
| 131 | 19.09 to 19.65 | 0.11 | 0.03 | 0.475 | F 85% |
| 132 | 19.48 to 19.79 | 0.11 | 0.04 | 0.466 | F 84% |
| 133 | 19.80 to 20.03 | 0.06 | 0.02 | 0.458 | F 91% |
| 134 | 19.86 to 20.06 | 0.09 | 0.03 | 0.455 | F 89% |
| 135 | 20.69 to 20.73 | 0.08 | 0.00 | 0.431 | F 87% |
| 136 | 20.69 to 20.94 | 0.09 | 0.00 | 0.429 | F 86% |
| 137 | 20.97 to 21.09 | 0.14 | 0.02 | 0.420 | F 86% |
| 138 | 21.02 to 21.17 | 0.12 | 0.03 | 0.418 | F 85% |
| 139 | 21.28 to 21.40 | −0.02 | 0.01 | 0.411 | F 95% |
| 140 | 21.32 to 21.51 | 0.00 | 0.01 | 0.409 | F 93% |
| 141 | 21.54 to 21.76 | −0.02 | 0.03 | 0.400 | F 77% |
| 142 | 21.70 to 21.86 | −0.01 | 0.04 | 0.396 | F 77% |
| 143 | 21.82 to 22.31 | −0.04 | 0.03 | 0.388 | F 69% |
| 144 | 22.06 to 22.70 | −0.01 | 0.03 | 0.377 | F 66% |
| 145 | 23.01 to 23.20 | 0.02 | 0.01 | 0.356 | F 80% |
| 146 | 23.12 to 23.34 | 0.02 | 0.02 | 0.352 | F 78% |
| 147 | 24.22 to 24.43 | −0.06 | 0.01 | 0.323 | F 61% |
| 148 | 24.31 to 24.62 | −0.04 | 0.01 | 0.319 | F 63% |
| 149 | 24.75 to 25.34 | 0.01 | 0.01 | 0.305 | F 67% |
| 150 | 24.80 to 25.71 | 0.01 | 0.01 | 0.300 | F 65% |

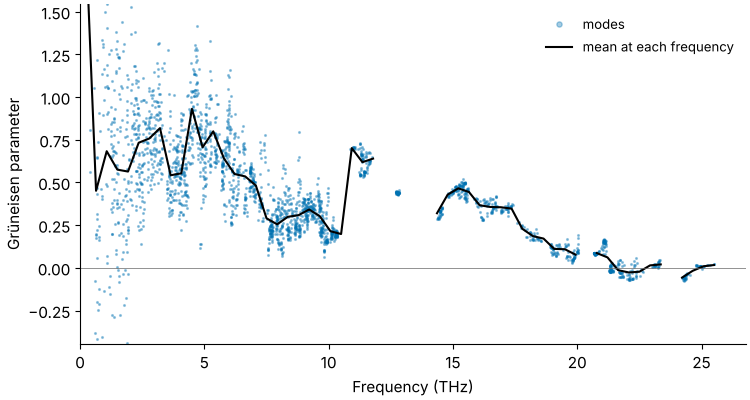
The volume Grüneisen parameters of 2,500 modes of S37 picked at random from the mesh, of which 38 lie outside the plot. A positive one softens as the crystal swells. Modes with a negative one hold 4.0% of the heat capacity at 300 K.

#### Expansion to first order

Warming at a fixed cell builds up a thermal pressure, positive in compression, whose slope with temperature is Σ c·γᵢ/V over the modes, where c is a mode's heat capacity. Letting the cell yield turns that into α = S·Σ c·γ/V. At 300 K, Cv = 2.4073 k per atom and V = 14.399 Å³ per atom, so Cv/V = 2.3082 MPa/K.

| Direction | γ, weighted by heat capacity | Thermal pressure's slope (MPa/K) | α (10⁻⁶/K) |
| --- | --- | --- | --- |
| xx | 0.648 | 1.496 | 40.10 |
| yy | 0.487 | 1.124 | 31.70 |
| zz | 0.345 | 0.796 | 8.04 |
| yz | 0.085 | 0.196 | −47.93 |
| xz | 0.000 | 0.000 | −0.03 |
| xy | 0.000 | 0.000 | −0.02 |

The first three add up to a volume coefficient of 79.8×10⁻⁶/K, and the shears are engineering strains. The tensor's principal values are −6.9, 40.1, 46.6×10⁻⁶/K. Zero-point motion alone swells the static cell by 1.15% in volume. The heat capacity at constant pressure adds T·V·α·C·α, which is 0.0290 k per atom at 300 K.

| T (K) | γ = αBV/Cv | α along a (10⁻⁶/K) | along b | along c | α volume | Volume over the static one (%) | Cp (J/(K mol of atoms)) |
| --- | --- | --- | --- | --- | --- | --- | --- |
| 30 | 0.788 | 17.03 | 10.53 | −5.78 | 17.67 | 1.170 | 2.467 |
| 40 | 0.760 | 20.01 | 14.22 | −3.95 | 25.29 | 1.192 | 3.661 |
| 50 | 0.724 | 22.40 | 17.04 | −1.84 | 32.01 | 1.220 | 4.860 |
| 75 | 0.644 | 27.17 | 21.89 | 2.84 | 45.32 | 1.318 | 7.746 |
| 100 | 0.587 | 30.72 | 24.99 | 6.19 | 54.76 | 1.444 | 10.277 |
| 125 | 0.548 | 33.33 | 27.14 | 8.56 | 61.56 | 1.590 | 12.392 |
| 150 | 0.520 | 35.25 | 28.71 | 10.29 | 66.56 | 1.750 | 14.150 |
| 200 | 0.480 | 37.75 | 30.80 | 12.59 | 73.22 | 2.101 | 16.870 |
| 250 | 0.455 | 39.20 | 32.06 | 14.01 | 77.26 | 2.478 | 18.828 |
| 300 | 0.438 | 40.10 | 32.86 | 14.95 | 79.84 | 2.871 | 20.256 |
| 350 | 0.426 | 40.69 | 33.39 | 15.58 | 81.58 | 3.275 | 21.314 |
| 400 | 0.418 | 41.10 | 33.76 | 16.04 | 82.79 | 3.686 | 22.111 |
| 450 | 0.411 | 41.38 | 34.03 | 16.37 | 83.66 | 4.102 | 22.724 |
| 500 | 0.407 | 41.59 | 34.22 | 16.61 | 84.30 | 4.522 | 23.207 |
| 600 | 0.400 | 41.87 | 34.49 | 16.95 | 85.17 | 5.370 | 23.910 |
| 700 | 0.396 | 42.04 | 34.65 | 17.16 | 85.72 | 6.225 | 24.398 |

Under 30 K the mesh is too coarse for the few modes that count. By 800 K the strain from warming has passed 1.7% in the mean or 3% in one direction, and a theory of first order gives no value.

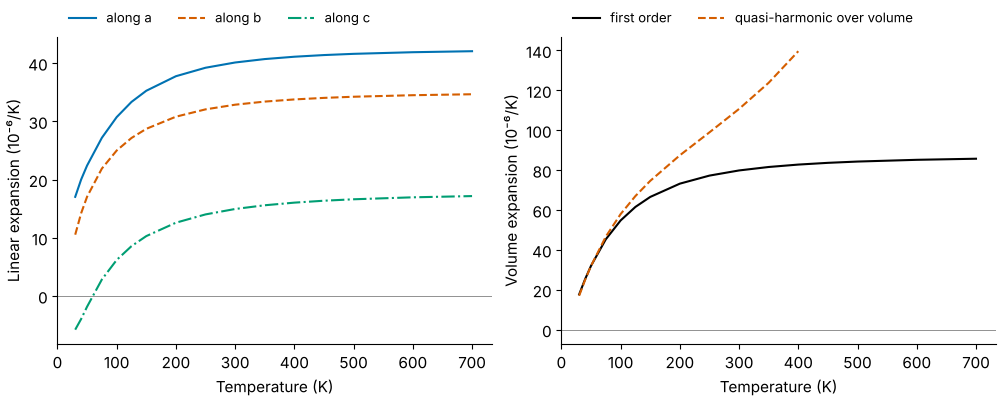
The coefficients of thermal expansion of S37, along the conventional cell's axes to first order (left) and of its volume (right). The first-order curves end before the strain from warming passes 1.7% in the mean or 3% in one direction. The quasi-harmonic curve ends where its least free energy leaves the volumes in the fit, or at 1,000 K.

#### The quasi-harmonic approximation over volume

At each of these volumes the cell's shape and the atoms were relaxed in the static potential, and the phonons were calculated again. Energies are in meV per atom, the static one being measured from the static minimum.

| Change (%) | Volume (Å³/atom) | Static energy | Static pressure (GPa) | Lowest mode (THz) | Mean (THz) | Phonons' free energy at 0 K | 300 K | 600 K | 900 K | In the fit |
| --- | --- | --- | --- | --- | --- | --- | --- | --- | --- | --- |
| −3.5 | 13.895 | 0.78 | 0.521 | 0.21 | 9.464 | 58.71 | 19.70 | −83.35 | −223.82 | yes |
| −2.0 | 14.111 | 0.24 | 0.279 | 0.20 | 9.428 | 58.48 | 19.34 | −83.99 | −224.76 | yes |
| −1.0 | 14.255 | 0.06 | 0.133 | 0.19 | 9.404 | 58.34 | 19.02 | −84.58 | −225.64 | yes |
| 0.0 | 14.399 | 0.00 | 0.000 | 0.19 | 9.383 | 58.21 | 18.71 | −85.16 | −226.50 | yes |
| 1.0 | 14.543 | 0.05 | −0.120 | 0.19 | 9.362 | 58.08 | 18.39 | −85.76 | −227.39 | yes |
| 2.0 | 14.687 | 0.21 | −0.227 | 0.15 | 9.343 | 57.96 | 18.07 | −86.36 | −228.27 | yes |
| 3.5 | 14.903 | 0.61 | −0.360 | 0.13 | 9.318 | 57.80 | 17.63 | −87.20 | −229.53 | yes |
| 5.0 | 15.119 | 1.17 | −0.462 | 0.11 | 9.297 | 57.67 | 17.23 | −87.95 | −230.63 | yes |
| 7.0 | 15.407 | 2.09 | −0.553 | 0.08i | 9.276 | 57.55 | 16.87 | −88.64 | −231.65 | no |
| 9.5 | 15.767 | 3.35 | −0.525 | 0.29i | 9.268 | 57.50 | 16.75 | −88.76 | −231.72 | no |

Modes that are imaginary or under 0.1 THz are left out of the sums, and take their entropy with them. So the fit uses the longest run of volumes round the static one in which a real lowest mode keeps a third of its frequency, the share that is left out changes by under 0.05%, the cell relaxed, and the results lie on smooth curves.

The static energy is fitted by a third-order Birch–Murnaghan curve, which gives the calculated pressures within 0.01 GPa, and the phonons' free energy by a parabola, which misses it at 300 K by at most 0.048 meV per atom. Their sum F is least at the equilibrium volume. There B = V·∂²F/∂V², α = (∂s/∂V)/B with s the entropy, and Cp = Cv + T·V·B·α².

| T (K) | Volume (Å³/atom) | B (GPa) | α volume (10⁻⁶/K) | The same to first order | Cp (J/(K mol of atoms)) |
| --- | --- | --- | --- | --- | --- |
| 0 | 14.5613 | 12.1 | 0.0 | 0.0 | 0.000 |
| 50 | 14.5711 | 11.7 | 32.0 | 32.0 | 4.896 |
| 75 | 14.5858 | 11.5 | 46.7 | 45.3 | 7.785 |
| 100 | 14.6047 | 11.2 | 58.0 | 54.8 | 10.317 |
| 125 | 14.6277 | 10.9 | 67.0 | 61.6 | 12.431 |
| 150 | 14.6537 | 10.6 | 74.6 | 66.6 | 14.190 |
| 200 | 14.7134 | 10.0 | 87.4 | 73.2 | 16.914 |
| 250 | 14.7819 | 9.4 | 99.0 | 77.3 | 18.886 |
| 300 | 14.8596 | 8.7 | 110.7 | 79.8 | 20.340 |
| 350 | 14.9468 | 8.0 | 123.8 | 81.6 | 21.443 |
| 400 | 15.0454 | 7.2 | 139.6 | 82.8 | 22.311 |

By 450 K the least free energy has left the volumes in the fit, and no value is given.

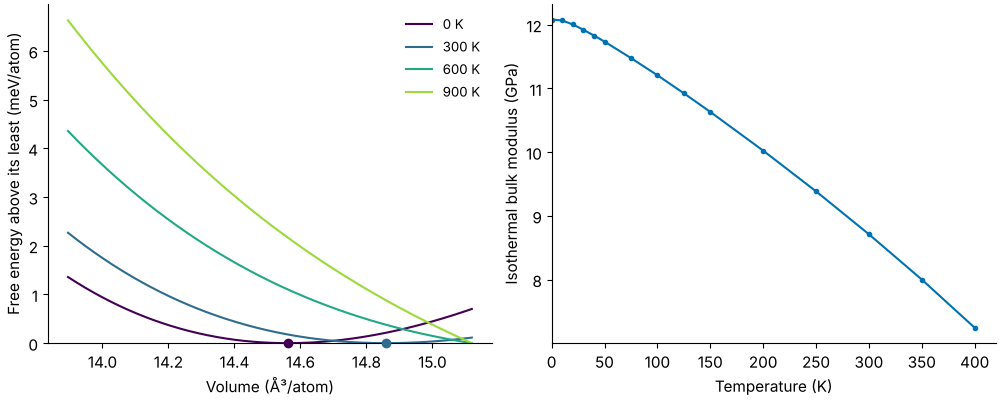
The fitted quasi-harmonic free energy of S37 against volume, each curve measured from its own lowest value, with a dot on each minimum that lies inside the range (left). The bulk modulus is the curvature at the minimum (right).

#### Error bars

The first-order calculation was repeated with a supercell of 1300 atoms, a mesh of 8×4×4 and strains of ±1.0%. Its lowest mode is 0.20 THz. At 300 K the two runs give the following.

| Run | α along a (10⁻⁶/K) | along b | along c | α volume | γ = αBV/Cv | Static B (GPa) | Cp (J/(K mol of atoms)) | Entropy (J/(K mol of atoms)) |
| --- | --- | --- | --- | --- | --- | --- | --- | --- |
| Main | 40.10 | 32.86 | 14.95 | 79.84 | 0.44 | 12.66 | 20.26 | 25.12 |
| Repeated | 40.20 | 32.54 | 14.52 | 79.33 | 0.43 | 12.65 | 20.26 | 25.13 |

The fit over volume was repeated without an outer volume.

| Fit | B (GPa) | α volume (10⁻⁶/K) |
| --- | --- | --- |
| All volumes | 8.71 | 110.70 |
| Without the smallest | 9.84 | 93.87 |

| Value | Source | Arithmetic | Change |
| --- | --- | --- | --- |
| Volume expansion, first order (10⁻⁶/K) | supercell, mesh and strain | 79.33 − 79.84 | −0.51 |
| Volume expansion, first order (10⁻⁶/K) | the two theories | 110.70 − 79.84 | 30.86 |
| Volume expansion, quasi-harmonic over volume (10⁻⁶/K) | the two theories | 79.84 − 110.70 | −30.86 |
| Volume expansion, quasi-harmonic over volume (10⁻⁶/K) | the fit's range | 93.87 − 110.70 | −16.83 |
| Grüneisen parameter, αBV/Cv | supercell, mesh and strain | 0.43 − 0.44 | −0.01 |
| Grüneisen parameter, αBV/Cv | the two theories | 30.86 × 0.0055, which is BV/Cv in 10⁶ K | 0.17 |
| Cp (J/(K mol of atoms)) | supercell, mesh and strain | 20.26 − 20.26 | 0.00 |
| Cp (J/(K mol of atoms)) | the expansion's bar | 2 × 30.86/93.56 × 0.24, which is Cp − Cv; 93.56 is the sum of the principal expansions without their signs | 0.16 |
| Vibrational entropy (J/(K mol of atoms)) | supercell, mesh and strain | 25.13 − 25.12 | 0.01 |
| Static bulk modulus (GPa) | supercell, mesh and strain | 12.65 − 12.66 | −0.01 |
| Bulk modulus, quasi-harmonic over volume (GPa) | the fit's range | 9.84 − 8.71 | 1.13 |

A value's bar is the root of the sum of the squares of its changes, and at least one in the last place that is printed.

### The polymorph's values

| At 300 K | Value | Error bar | The bar covers |
| --- | --- | --- | --- |
| Volume expansion, first order (10⁻⁶/K) | 79.8 | ±30.9 | supercell, mesh and strain; the two theories |
| Volume expansion, quasi-harmonic over volume (10⁻⁶/K) | 110.7 | ±35.2 | the two theories; the fit's range |
| Grüneisen parameter, αBV/Cv | 0.44 | ±0.17 | supercell, mesh and strain; the two theories |
| Cp (J/(K mol of atoms)) | 20.26 | ±0.16 | supercell, mesh and strain; the expansion's bar |
| Vibrational entropy (J/(K mol of atoms)) | 25.12 | ±0.01 | supercell, mesh and strain |
| Static bulk modulus (GPa) | 12.7 | ±0.1 | supercell, mesh and strain |
| Bulk modulus, quasi-harmonic over volume (GPa) | 8.7 | ±1.1 | the fit's range |
| Cp (J/(g K)) | 0.637 | ±0.005 | supercell, mesh and strain; the expansion's bar |
| Debye temperature of the hot limit, from the mean square frequency (K) | 710 | not calculated | nothing |

The linear expansion of S37 at 300 K, to first order and in 10⁻⁶/K, is:

| Run | Along a | Along b | Along c | Least principal value | Middle | Greatest |
| --- | --- | --- | --- | --- | --- | --- |
| Main | 40.1 | 32.9 | 14.9 | −6.9 | 40.1 | 46.6 |
| Repeated with other settings | 40.2 | 32.5 | 14.5 | −6.5 | 40.2 | 45.6 |

As a test, six supercells were drawn from the harmonic phonons' own distribution of displacements, with zero-point motion. This is the rms force that the harmonic constants miss in them, as a share of the whole, at the first of 100, 300 and 600 K where it passes 40%. The test's supercell is smaller than the phonons', and has harmonic constants of its own. A large share need not shift an element's mean frequency much.

| T (K) | All atoms of S37 | F | V | Sb | Ce |
| --- | --- | --- | --- | --- | --- |
| 300 | 40% | 44% | 34% | 32% | 33% |
| 600 | 58% | 64% | 45% | 49% | 43% |

No bar covers anharmonicity beyond the quasi-harmonic level or the functional's error. The potential has no spins, so magnetic order, its heat capacity and its coupling to the lattice are left out. In S37 58% of the rms force at 600 K isn't harmonic, so its values at that temperature and above are rough. For F in S37 44% of the rms force isn't harmonic at 300 K, so that element's motion is rough from there. No separate long-range electric term is added to the phonons, so the splitting of longitudinal from transverse optical modes is missing at Γ and rough near it. Values above room temperature assume that the phase survives.

The route over volume fits a parabola to the phonons' free energy and entropy. On the same volumes, other polynomials give:

| T (K) | Fit | Volume expansion (10⁻⁶/K) | Bulk modulus (GPa) |
| --- | --- | --- | --- |
| 300 | Parabola, as above | 110.7 | 8.7 |
| 300 | Cubic | 78.9 | 11.9 |
| 300 | Quartic | 81.1 | 11.3 |
| 400 | Parabola, as above | 139.6 | 7.2 |
| 400 | Cubic | 66.9 | 13.3 |
| 400 | Quartic | 81.6 | 11.0 |

So these quasi-harmonic values hang on the fit's order, which no bar covers. The higher orders also follow the noise more, so they don't replace the parabola's.

## Thermal conductivity of the lattice of polymorph S37

The phonons here are calculated in the learned interatomic potential that was used for the structure search.

Phonons carry heat in two ways. Each mode travels as a particle until it is scattered, which gives κ = Σ c·v·v·τ/V from its heat capacity c, group velocity v and lifetime τ. Where branches lie closer together than their widths, heat also passes between them like a wave. That second part, the coherence, comes from the terms of the Green–Kubo formula that join two different branches at one wave vector, each weighted by a Lorentzian of their difference in frequency with the sum of their widths. It is negligible in simple crystals, but its share grows with temperature, and it can dominate in large or soft cells. Both need the modes' widths, and so the cubic part of the energy.

### Polymorph S37

The structure (50 atoms in the primitive cell) is at rest in the potential, and its harmonic constants come from a supercell of 3000 atoms.

#### How anharmonic it is

Six supercells were drawn at each temperature from the harmonic phonons' own distribution of displacements, with zero-point motion and without modes under 0.3 THz. The measure is the rms of the force that the harmonic constants miss, over the rms of the whole force. The test's supercell is smaller than the phonons', and has harmonic constants of its own. Perturbation theory is taken here to be rough where that passes 0.4.

| T (K) | All atoms | F | V | Sb | Ce |
| --- | --- | --- | --- | --- | --- |
| 100 | 0.247 | 0.265 | 0.219 | 0.236 | 0.213 |
| 300 | 0.396 | 0.438 | 0.337 | 0.318 | 0.335 |
| 600 | 0.578 | 0.638 | 0.447 | 0.486 | 0.432 |

#### Third-order force constants

Each atom of the primitive cell was moved by ±0.03 Å along each axis, together with each atom within 5.36 Å of it, in a supercell of 150 atoms. That took 79,128 supercells. From the force F on a third atom, Φ = −[F(+,+) − F(+,−) − F(−,+) + F(−,−)]/(4h²), where h is the step. The constants were kept for the 47,330 ordered sets of three atoms, the first in the primitive cell, that all lie within that range of one another. They should not depend on the order of the three, and averaging over the orders changed them by 0.31%. They should also sum to zero over any one atom, since moving the whole crystal costs nothing. The cut-off breaks that rule slightly, and restoring it changed them by 1.13%.

#### Widths

A mode decays into two others, or merges with one, at a rate given by the golden rule, and its width is that rate over 2π. The sum runs over a mesh of 84 wave vectors, of which 28 are distinct, with tetrahedra for the conservation of energy. Natural isotopes add a width that doesn't depend on temperature. Widths here are full widths in THz, and a lifetime is τ = 1/(2π × width). These are the optical modes at Γ. The rule fails for a mode that is wider than its frequency, and overstates the isotopes' width in a flat branch. No separate long-range electric term is added to the phonons, so the splitting of longitudinal from transverse optical modes is missing at Γ and rough near it.

| Mode | THz | Width at 100 K | 300 K | 600 K | From isotopes | Lifetime at 300 K (ps) |
| --- | --- | --- | --- | --- | --- | --- |
| 4 | 0.54 | 0.0411 | 0.1304 | 0.2624 | 0.0000 | 1.22 |
| 5 | 0.77 | 0.0398 | 0.1272 | 0.2561 | 0.0000 | 1.25 |
| 6 | 0.95 | 0.0349 | 0.1124 | 0.2267 | 0.0000 | 1.42 |
| 7 | 1.19 | 0.0440 | 0.1418 | 0.2863 | 0.0000 | 1.12 |
| 8 | 1.32 | 0.1196 | 0.3752 | 0.7546 | 0.0000 | 0.424 |
| 9 | 1.42 | 0.3141 | 0.9466 | overdamped | 0.0000 | 0.168 |
| 10 | 1.58 | 0.0651 | 0.2093 | 0.4223 | 0.0000 | 0.760 |
| 11 | 1.62 | 0.0814 | 0.2575 | 0.5188 | 0.0000 | 0.618 |
| 12 | 1.77 | 0.0674 | 0.2177 | 0.4399 | 0.0000 | 0.731 |
| 13 | 1.86 | 0.0660 | 0.2143 | 0.4331 | 0.0000 | 0.743 |
| 14 | 1.91 | 0.0812 | 0.2575 | 0.5191 | 0.0000 | 0.618 |
| 15 | 2.05 | 0.0590 | 0.1972 | 0.4000 | 0.0000 | 0.807 |
| 16 | 2.09 | 0.0694 | 0.2259 | 0.4568 | 0.0000 | 0.705 |
| 17 | 2.13 | 0.0594 | 0.1952 | 0.3951 | 0.0000 | 0.815 |
| 18 | 2.19 | 0.1566 | 0.4812 | 0.9660 | 0.0000 | 0.331 |
| 19 | 2.30 | 0.0580 | 0.1948 | 0.3954 | 0.0000 | 0.817 |
| 20 | 2.30 | 0.0572 | 0.1913 | 0.3882 | 0.0000 | 0.832 |
| 21 | 2.48 | 0.0681 | 0.2263 | 0.4595 | 0.0000 | 0.703 |
| 22 | 2.53 | 0.0752 | 0.2474 | 0.5011 | 0.0000 | 0.643 |
| 23 | 2.75 | 0.0782 | 0.2547 | 0.5157 | 0.0000 | 0.625 |
| 24 | 2.82 | 0.0668 | 0.2252 | 0.4578 | 0.0000 | 0.707 |
| 25 | 2.92 | 0.0852 | 0.2784 | 0.5647 | 0.0000 | 0.572 |
| 26 | 2.99 | 0.1068 | 0.3418 | 0.6912 | 0.0000 | 0.466 |
| 27 | 3.02 | 0.0899 | 0.2940 | 0.5954 | 0.0000 | 0.541 |
| 28 | 3.21 | 0.0727 | 0.2419 | 0.4920 | 0.0000 | 0.658 |
| 29 | 3.32 | 0.0911 | 0.3001 | 0.6091 | 0.0000 | 0.530 |
| 30 | 3.59 | 0.0690 | 0.2288 | 0.4668 | 0.0000 | 0.696 |
| 31 | 3.70 | 0.0812 | 0.2775 | 0.5700 | 0.0000 | 0.574 |
| 32 | 3.78 | 0.1058 | 0.3471 | 0.7062 | 0.0000 | 0.459 |
| 33 | 3.84 | 0.0939 | 0.3203 | 0.6563 | 0.0000 | 0.497 |
| 34 | 3.85 | 0.0701 | 0.2376 | 0.4860 | 0.0000 | 0.670 |
| 35 | 3.91 | 0.0903 | 0.2974 | 0.6060 | 0.0000 | 0.535 |
| 36 | 4.03 | 0.0850 | 0.2963 | 0.6086 | 0.0000 | 0.537 |
| 37 | 4.08 | 0.0989 | 0.3231 | 0.6549 | 0.0000 | 0.493 |
| 38 | 4.11 | 0.0963 | 0.3302 | 0.6755 | 0.0000 | 0.482 |
| 39 | 4.18 | 0.0828 | 0.2854 | 0.5844 | 0.0000 | 0.558 |
| 40 | 4.28 | 0.0617 | 0.2090 | 0.4283 | 0.0001 | 0.761 |
| 41 | 4.41 | 0.0777 | 0.2595 | 0.5310 | 0.0000 | 0.613 |
| 42 | 4.54 | 0.1231 | 0.3901 | 0.7903 | 0.0000 | 0.408 |
| 43 | 4.61 | 0.0712 | 0.2394 | 0.4910 | 0.0000 | 0.665 |
| 44 | 4.70 | 0.0848 | 0.2854 | 0.5846 | 0.0000 | 0.558 |
| 45 | 4.83 | 0.0808 | 0.2640 | 0.5372 | 0.0001 | 0.603 |
| 46 | 4.91 | 0.1182 | 0.3737 | 0.7563 | 0.0000 | 0.426 |
| 47 | 5.02 | 0.1008 | 0.3273 | 0.6667 | 0.0000 | 0.486 |
| 48 | 5.03 | 0.0703 | 0.2420 | 0.4967 | 0.0000 | 0.658 |
| 49 | 5.23 | 0.0786 | 0.2602 | 0.5318 | 0.0000 | 0.612 |
| 50 | 5.29 | 0.1080 | 0.3434 | 0.6971 | 0.0000 | 0.463 |
| 51 | 5.43 | 0.1459 | 0.4510 | 0.9100 | 0.0000 | 0.353 |
| 52 | 5.45 | 0.1120 | 0.3623 | 0.7377 | 0.0000 | 0.439 |
| 53 | 5.68 | 0.1262 | 0.4126 | 0.8424 | 0.0000 | 0.386 |
| 54 | 5.74 | 0.1345 | 0.4248 | 0.8619 | 0.0000 | 0.375 |
| 55 | 5.81 | 0.1116 | 0.3754 | 0.7749 | 0.0000 | 0.424 |
| 56 | 5.90 | 0.0883 | 0.3022 | 0.6206 | 0.0000 | 0.527 |
| 57 | 5.94 | 0.1088 | 0.3323 | 0.6714 | 0.0000 | 0.479 |
| 58 | 5.98 | 0.1103 | 0.3388 | 0.6856 | 0.0000 | 0.470 |
| 59 | 6.08 | 0.0848 | 0.2609 | 0.5271 | 0.0000 | 0.610 |
| 60 | 6.25 | 0.1077 | 0.3535 | 0.7280 | 0.0000 | 0.450 |
| 61 | 6.30 | 0.0872 | 0.2836 | 0.5846 | 0.0000 | 0.561 |
| 62 | 6.33 | 0.0958 | 0.3250 | 0.6739 | 0.0001 | 0.490 |
| 63 | 6.63 | 0.0940 | 0.2984 | 0.6072 | 0.0000 | 0.533 |
| 64 | 6.71 | 0.0778 | 0.2453 | 0.4998 | 0.0000 | 0.649 |
| 65 | 6.83 | 0.0765 | 0.2377 | 0.4843 | 0.0000 | 0.670 |
| 66 | 6.88 | 0.0698 | 0.2183 | 0.4436 | 0.0000 | 0.729 |
| 67 | 6.97 | 0.0671 | 0.2179 | 0.4466 | 0.0000 | 0.731 |
| 68 | 6.97 | 0.1013 | 0.3148 | 0.6418 | 0.0000 | 0.506 |
| 69 | 7.14 | 0.0637 | 0.2061 | 0.4231 | 0.0000 | 0.772 |
| 70 | 7.26 | 0.1029 | 0.3169 | 0.6436 | 0.0000 | 0.502 |
| 71 | 7.62 | 0.0887 | 0.2943 | 0.6169 | 0.0000 | 0.541 |
| 72 | 7.63 | 0.0798 | 0.2686 | 0.5643 | 0.0000 | 0.592 |
| 73 | 7.69 | 0.0739 | 0.2105 | 0.4225 | 0.0000 | 0.756 |
| 74 | 7.73 | 0.0680 | 0.2007 | 0.4048 | 0.0000 | 0.793 |
| 75 | 7.89 | 0.0793 | 0.2347 | 0.4735 | 0.0001 | 0.678 |
| 76 | 7.98 | 0.0715 | 0.2136 | 0.4323 | 0.0003 | 0.744 |
| 77 | 8.00 | 0.0753 | 0.2220 | 0.4491 | 0.0001 | 0.716 |
| 78 | 8.09 | 0.1090 | 0.3213 | 0.6481 | 0.0000 | 0.495 |
| 79 | 8.14 | 0.0773 | 0.2266 | 0.4571 | 0.0001 | 0.702 |
| 80 | 8.29 | 0.0971 | 0.2559 | 0.5072 | 0.0001 | 0.622 |
| 81 | 8.35 | 0.1010 | 0.2785 | 0.5550 | 0.0004 | 0.571 |
| 82 | 8.46 | 0.0881 | 0.2578 | 0.5215 | 0.0000 | 0.617 |
| 83 | 8.62 | 0.0885 | 0.2668 | 0.5433 | 0.0000 | 0.597 |
| 84 | 8.73 | 0.0795 | 0.2316 | 0.4663 | 0.0005 | 0.686 |
| 85 | 8.77 | 0.0995 | 0.2912 | 0.5870 | 0.0001 | 0.546 |
| 86 | 8.79 | 0.0843 | 0.2516 | 0.5110 | 0.0000 | 0.632 |
| 87 | 8.88 | 0.0961 | 0.2719 | 0.5470 | 0.0003 | 0.585 |
| 88 | 9.08 | 0.1172 | 0.3403 | 0.6887 | 0.0000 | 0.468 |
| 89 | 9.08 | 0.1154 | 0.3252 | 0.6530 | 0.0000 | 0.489 |
| 90 | 9.15 | 0.1187 | 0.3299 | 0.6603 | 0.0000 | 0.482 |
| 91 | 9.21 | 0.1048 | 0.3258 | 0.6648 | 0.0000 | 0.488 |
| 92 | 9.31 | 0.1026 | 0.2898 | 0.5838 | 0.0001 | 0.549 |
| 93 | 9.33 | 0.1247 | 0.3556 | 0.7259 | 0.0000 | 0.448 |
| 94 | 9.44 | 0.1290 | 0.3654 | 0.7348 | 0.0000 | 0.435 |
| 95 | 9.68 | 0.0832 | 0.2388 | 0.4833 | 0.0000 | 0.666 |
| 96 | 9.70 | 0.0989 | 0.2925 | 0.5958 | 0.0000 | 0.544 |
| 97 | 9.79 | 0.0886 | 0.2364 | 0.4719 | 0.0000 | 0.673 |
| 98 | 9.83 | 0.1100 | 0.2788 | 0.5510 | 0.0000 | 0.571 |
| 99 | 9.93 | 0.1301 | 0.3396 | 0.6760 | 0.0000 | 0.469 |
| 100 | 9.96 | 0.1204 | 0.3335 | 0.6778 | 0.0000 | 0.477 |
| 101 | 10.13 | 0.0991 | 0.2806 | 0.5647 | 0.0001 | 0.567 |
| 102 | 10.21 | 0.1031 | 0.3053 | 0.6216 | 0.0000 | 0.521 |
| 103 | 10.32 | 0.1126 | 0.3277 | 0.6768 | 0.0000 | 0.486 |
| 104 | 10.33 | 0.1322 | 0.3763 | 0.7741 | 0.0000 | 0.423 |
| 105 | 10.76 | 0.1700 | 0.4685 | 0.9404 | 0.0000 | 0.340 |
| 106 | 10.88 | 0.2031 | 0.5941 | 1.2020 | 0.0000 | 0.268 |
| 107 | 11.25 | 0.1535 | 0.4417 | 0.8965 | 0.0001 | 0.360 |
| 108 | 11.25 | 0.1571 | 0.4600 | 0.9366 | 0.0001 | 0.346 |
| 109 | 11.38 | 0.2000 | 0.5694 | 1.1508 | 0.0001 | 0.279 |
| 110 | 11.44 | 0.2100 | 0.5773 | 1.1608 | 0.0001 | 0.276 |
| 111 | 12.70 | 0.2929 | 0.8146 | 1.6684 | 0.0000 | 0.195 |
| 112 | 12.71 | 0.3209 | 0.8422 | 1.7042 | 0.0000 | 0.189 |
| 113 | 14.38 | 0.2429 | 0.5958 | 1.1882 | 0.0000 | 0.267 |
| 114 | 14.46 | 0.2894 | 0.6825 | 1.3496 | 0.0000 | 0.233 |
| 115 | 14.75 | 0.1508 | 0.3860 | 0.7696 | 0.0000 | 0.412 |
| 116 | 15.07 | 0.2417 | 0.5728 | 1.1223 | 0.0000 | 0.278 |
| 117 | 15.14 | 0.3258 | 0.7326 | 1.4196 | 0.0000 | 0.217 |
| 118 | 15.21 | 0.2177 | 0.4936 | 0.9589 | 0.0000 | 0.322 |
| 119 | 15.31 | 0.2571 | 0.5909 | 1.1541 | 0.0000 | 0.269 |
| 120 | 15.55 | 0.2319 | 0.5129 | 0.9958 | 0.0000 | 0.310 |
| 121 | 15.77 | 0.1678 | 0.3855 | 0.7529 | 0.0000 | 0.413 |
| 122 | 16.18 | 0.2012 | 0.4532 | 0.8805 | 0.0000 | 0.351 |
| 123 | 16.35 | 0.2175 | 0.4794 | 0.9269 | 0.0000 | 0.332 |
| 124 | 16.76 | 0.1395 | 0.3001 | 0.5756 | 0.0000 | 0.530 |
| 125 | 16.78 | 0.1754 | 0.3725 | 0.7127 | 0.0000 | 0.427 |
| 126 | 17.00 | 0.2033 | 0.4526 | 0.8776 | 0.0000 | 0.352 |
| 127 | 17.52 | 0.3490 | 0.6871 | 1.2968 | 0.0000 | 0.232 |
| 128 | 18.23 | 0.1410 | 0.3303 | 0.6460 | 0.0000 | 0.482 |
| 129 | 18.97 | 0.2696 | 0.5072 | 0.9420 | 0.0000 | 0.314 |
| 130 | 19.02 | 0.2758 | 0.5303 | 0.9882 | 0.0000 | 0.300 |
| 131 | 19.44 | 0.1658 | 0.3251 | 0.6071 | 0.0000 | 0.490 |
| 132 | 19.71 | 0.0860 | 0.1978 | 0.3810 | 0.0001 | 0.804 |
| 133 | 20.02 | 0.1965 | 0.4020 | 0.7572 | 0.0001 | 0.396 |
| 134 | 20.04 | 0.2330 | 0.4330 | 0.7991 | 0.0000 | 0.368 |
| 135 | 20.69 | 0.0345 | 0.0661 | 0.1228 | 0.0200 | 1.85 |
| 136 | 20.74 | 0.0316 | 0.0654 | 0.1236 | 0.0034 | 2.31 |
| 137 | 20.96 | 0.0572 | 0.1541 | 0.3041 | 0.0000 | 1.03 |
| 138 | 21.04 | 0.0990 | 0.2706 | 0.5365 | 0.0030 | 0.582 |
| 139 | 21.33 | 0.1899 | 0.3402 | 0.6206 | 0.0001 | 0.468 |
| 140 | 21.43 | 0.1547 | 0.2790 | 0.5091 | 0.0003 | 0.570 |
| 141 | 21.54 | 0.1169 | 0.2141 | 0.3929 | 0.0000 | 0.743 |
| 142 | 21.84 | 0.2372 | 0.4932 | 0.9299 | 0.0011 | 0.322 |
| 143 | 21.88 | 0.1688 | 0.3470 | 0.6514 | 0.0002 | 0.458 |
| 144 | 22.38 | 0.2684 | 0.4827 | 0.8803 | 0.0001 | 0.330 |
| 145 | 23.02 | 0.1003 | 0.1839 | 0.3363 | 0.0000 | 0.866 |
| 146 | 23.18 | 0.1117 | 0.2225 | 0.4131 | 0.0000 | 0.715 |
| 147 | 24.23 | 0.0815 | 0.1382 | 0.2463 | 0.0000 | 1.15 |
| 148 | 24.64 | 0.0651 | 0.1098 | 0.1952 | 0.0000 | 1.45 |
| 149 | 25.09 | 0.0668 | 0.1089 | 0.1916 | 0.0001 | 1.46 |
| 150 | 25.20 | 0.0879 | 0.1440 | 0.2536 | 0.0001 | 1.10 |

Over the whole mesh at 300 K, with the branches numbered by frequency and the means weighted by heat capacity:

| Branch | Mean THz | Heat capacity (kJ/(m³ K)) | Mean speed (km/s) | Mean width (THz) | Particle conductivity (mW/(m K)) |
| --- | --- | --- | --- | --- | --- |
| 1 | 0.59 | 18.9 | 0.672 | 0.1333 | 17.5 |
| 2 | 0.69 | 18.9 | 0.465 | 0.1642 | 3.9 |
| 3 | 0.89 | 18.9 | 0.687 | 0.1103 | 6.3 |
| 4 | 0.99 | 19.1 | 0.734 | 0.1218 | 9.7 |
| 5 | 1.11 | 19.1 | 0.755 | 0.1399 | 12.0 |
| 6 | 1.22 | 19.1 | 0.814 | 0.1454 | 8.5 |
| 7 | 1.34 | 19.1 | 0.423 | 0.1901 | 1.2 |
| 8 | 1.42 | 19.1 | 0.471 | 0.2494 | 1.4 |
| 9 | 1.50 | 19.1 | 0.385 | 0.2499 | 1.1 |
| 10 | 1.59 | 19.1 | 0.618 | 0.1985 | 2.8 |
| 11 | 1.71 | 19.1 | 0.538 | 0.2084 | 2.1 |
| 12 | 1.79 | 19.0 | 0.462 | 0.1999 | 1.9 |
| 13 | 1.90 | 19.0 | 0.366 | 0.2379 | 0.9 |
| 14 | 1.97 | 19.0 | 0.288 | 0.2427 | 0.4 |
| 15 | 2.10 | 19.0 | 0.439 | 0.2401 | 1.1 |
| 16 | 2.19 | 19.0 | 0.290 | 0.2253 | 0.5 |
| 17 | 2.26 | 19.0 | 0.345 | 0.2377 | 0.6 |
| 18 | 2.32 | 19.0 | 0.344 | 0.2412 | 0.7 |
| 19 | 2.40 | 18.9 | 0.424 | 0.2387 | 0.9 |
| 20 | 2.48 | 18.9 | 0.534 | 0.2269 | 1.7 |
| 21 | 2.59 | 18.9 | 0.447 | 0.2346 | 1.1 |
| 22 | 2.66 | 18.9 | 0.413 | 0.2337 | 1.1 |
| 23 | 2.80 | 18.9 | 0.339 | 0.2819 | 0.5 |
| 24 | 2.90 | 18.8 | 0.302 | 0.2915 | 0.4 |
| 25 | 2.97 | 18.8 | 0.262 | 0.2717 | 0.3 |
| 26 | 3.06 | 18.8 | 0.363 | 0.2737 | 0.7 |
| 27 | 3.16 | 18.8 | 0.349 | 0.2861 | 0.5 |
| 28 | 3.23 | 18.8 | 0.310 | 0.3030 | 0.4 |
| 29 | 3.34 | 18.7 | 0.452 | 0.2814 | 1.0 |
| 30 | 3.50 | 18.7 | 0.476 | 0.2672 | 1.2 |
| 31 | 3.61 | 18.7 | 0.322 | 0.2767 | 0.5 |
| 32 | 3.67 | 18.6 | 0.308 | 0.2839 | 0.5 |
| 33 | 3.82 | 18.6 | 0.399 | 0.2577 | 0.8 |
| 34 | 3.89 | 18.6 | 0.283 | 0.2635 | 0.4 |
| 35 | 3.98 | 18.5 | 0.245 | 0.2627 | 0.3 |
| 36 | 4.06 | 18.5 | 0.322 | 0.2587 | 0.5 |
| 37 | 4.14 | 18.5 | 0.324 | 0.3024 | 0.4 |
| 38 | 4.19 | 18.5 | 0.276 | 0.2978 | 0.3 |
| 39 | 4.31 | 18.4 | 0.359 | 0.3028 | 0.5 |
| 40 | 4.36 | 18.4 | 0.363 | 0.2817 | 0.5 |
| 41 | 4.51 | 18.4 | 0.364 | 0.2926 | 0.5 |
| 42 | 4.59 | 18.3 | 0.304 | 0.2886 | 0.4 |
| 43 | 4.70 | 18.3 | 0.320 | 0.3062 | 0.4 |
| 44 | 4.76 | 18.3 | 0.267 | 0.3158 | 0.3 |
| 45 | 4.85 | 18.2 | 0.233 | 0.3140 | 0.2 |
| 46 | 4.91 | 18.2 | 0.246 | 0.2793 | 0.3 |
| 47 | 5.02 | 18.2 | 0.247 | 0.3047 | 0.3 |
| 48 | 5.07 | 18.2 | 0.214 | 0.3167 | 0.2 |
| 49 | 5.20 | 18.1 | 0.231 | 0.2951 | 0.2 |
| 50 | 5.25 | 18.1 | 0.198 | 0.3189 | 0.1 |
| 51 | 5.44 | 18.0 | 0.314 | 0.3641 | 0.3 |
| 52 | 5.49 | 18.0 | 0.282 | 0.3619 | 0.2 |
| 53 | 5.70 | 17.9 | 0.179 | 0.3869 | 0.1 |
| 54 | 5.75 | 17.9 | 0.153 | 0.3868 | 0.1 |
| 55 | 5.83 | 17.8 | 0.253 | 0.3173 | 0.3 |
| 56 | 5.90 | 17.8 | 0.262 | 0.3093 | 0.3 |
| 57 | 5.98 | 17.8 | 0.184 | 0.2887 | 0.1 |
| 58 | 6.03 | 17.8 | 0.259 | 0.2805 | 0.3 |
| 59 | 6.11 | 17.7 | 0.146 | 0.2651 | 0.1 |
| 60 | 6.17 | 17.7 | 0.225 | 0.2975 | 0.2 |
| 61 | 6.31 | 17.6 | 0.252 | 0.2809 | 0.3 |
| 62 | 6.39 | 17.6 | 0.168 | 0.3177 | 0.1 |
| 63 | 6.55 | 17.5 | 0.272 | 0.2793 | 0.3 |
| 64 | 6.63 | 17.5 | 0.219 | 0.2841 | 0.2 |
| 65 | 6.83 | 17.4 | 0.095 | 0.2188 | 0.0 |
| 66 | 6.87 | 17.4 | 0.146 | 0.2095 | 0.1 |
| 67 | 6.98 | 17.3 | 0.137 | 0.2996 | 0.1 |
| 68 | 7.03 | 17.3 | 0.193 | 0.3081 | 0.1 |
| 69 | 7.22 | 17.2 | 0.285 | 0.2596 | 0.4 |
| 70 | 7.29 | 17.1 | 0.297 | 0.2792 | 0.3 |
| 71 | 7.56 | 17.0 | 0.402 | 0.2543 | 0.9 |
| 72 | 7.59 | 17.0 | 0.378 | 0.2535 | 0.8 |
| 73 | 7.65 | 16.9 | 0.169 | 0.2406 | 0.1 |
| 74 | 7.69 | 16.9 | 0.352 | 0.2614 | 0.5 |
| 75 | 7.82 | 16.9 | 0.354 | 0.2643 | 0.5 |
| 76 | 7.87 | 16.8 | 0.327 | 0.2665 | 0.4 |
| 77 | 7.97 | 16.8 | 0.284 | 0.2347 | 0.4 |
| 78 | 8.04 | 16.7 | 0.266 | 0.2512 | 0.3 |
| 79 | 8.14 | 16.7 | 0.297 | 0.2293 | 0.5 |
| 80 | 8.20 | 16.6 | 0.286 | 0.2368 | 0.5 |
| 81 | 8.35 | 16.6 | 0.132 | 0.2500 | 0.1 |
| 82 | 8.40 | 16.5 | 0.210 | 0.2464 | 0.2 |
| 83 | 8.55 | 16.4 | 0.333 | 0.2979 | 0.4 |
| 84 | 8.61 | 16.4 | 0.358 | 0.2832 | 0.5 |
| 85 | 8.70 | 16.4 | 0.250 | 0.2896 | 0.2 |
| 86 | 8.75 | 16.3 | 0.226 | 0.2836 | 0.2 |
| 87 | 8.87 | 16.3 | 0.272 | 0.2910 | 0.3 |
| 88 | 8.93 | 16.2 | 0.271 | 0.2963 | 0.4 |
| 89 | 9.02 | 16.2 | 0.350 | 0.3106 | 0.5 |
| 90 | 9.12 | 16.1 | 0.240 | 0.3269 | 0.2 |
| 91 | 9.19 | 16.1 | 0.319 | 0.3235 | 0.5 |
| 92 | 9.27 | 16.0 | 0.437 | 0.3441 | 0.7 |
| 93 | 9.37 | 16.0 | 0.336 | 0.3629 | 0.3 |
| 94 | 9.46 | 15.9 | 0.381 | 0.4093 | 0.4 |
| 95 | 9.59 | 15.8 | 0.245 | 0.3069 | 0.2 |
| 96 | 9.64 | 15.8 | 0.199 | 0.2885 | 0.2 |
| 97 | 9.72 | 15.7 | 0.190 | 0.2639 | 0.2 |
| 98 | 9.76 | 15.7 | 0.153 | 0.2748 | 0.1 |
| 99 | 9.90 | 15.6 | 0.116 | 0.2698 | 0.0 |
| 100 | 9.94 | 15.6 | 0.141 | 0.2881 | 0.1 |
| 101 | 10.11 | 15.5 | 0.149 | 0.2652 | 0.1 |
| 102 | 10.16 | 15.5 | 0.203 | 0.3024 | 0.1 |
| 103 | 10.29 | 15.4 | 0.101 | 0.3657 | 0.0 |
| 104 | 10.30 | 15.4 | 0.096 | 0.3753 | 0.0 |
| 105 | 11.15 | 14.8 | 0.574 | 0.4718 | 0.8 |
| 106 | 11.20 | 14.8 | 0.539 | 0.4803 | 0.7 |
| 107 | 11.37 | 14.7 | 0.376 | 0.4819 | 0.3 |
| 108 | 11.43 | 14.6 | 0.377 | 0.4754 | 0.4 |
| 109 | 11.52 | 14.6 | 0.306 | 0.5034 | 0.2 |
| 110 | 11.58 | 14.5 | 0.391 | 0.5086 | 0.3 |
| 111 | 12.76 | 13.7 | 0.127 | 0.7801 | 0.0 |
| 112 | 12.79 | 13.7 | 0.157 | 0.7638 | 0.0 |
| 113 | 14.45 | 12.5 | 0.183 | 0.6414 | 0.0 |
| 114 | 14.52 | 12.5 | 0.245 | 0.6325 | 0.1 |
| 115 | 14.87 | 12.2 | 0.531 | 0.3997 | 0.6 |
| 116 | 15.06 | 12.1 | 0.448 | 0.4803 | 0.3 |
| 117 | 15.22 | 12.0 | 0.348 | 0.5553 | 0.2 |
| 118 | 15.34 | 11.9 | 0.281 | 0.5541 | 0.1 |
| 119 | 15.47 | 11.8 | 0.334 | 0.5013 | 0.2 |
| 120 | 15.55 | 11.7 | 0.425 | 0.4440 | 0.3 |
| 121 | 16.00 | 11.4 | 1.068 | 0.4669 | 1.9 |
| 122 | 16.24 | 11.2 | 0.733 | 0.4318 | 1.0 |
| 123 | 16.53 | 11.0 | 0.613 | 0.3611 | 0.9 |
| 124 | 16.68 | 10.9 | 0.367 | 0.3210 | 0.3 |
| 125 | 17.11 | 10.6 | 0.537 | 0.4628 | 0.7 |
| 126 | 17.25 | 10.5 | 0.454 | 0.5542 | 0.3 |
| 127 | 18.02 | 10.0 | 1.019 | 0.4575 | 1.4 |
| 128 | 18.31 | 9.8 | 0.886 | 0.3764 | 1.4 |
| 129 | 19.00 | 9.4 | 0.393 | 0.6747 | 0.1 |
| 130 | 19.06 | 9.3 | 0.400 | 0.6899 | 0.2 |
| 131 | 19.37 | 9.1 | 0.812 | 0.4444 | 1.0 |
| 132 | 19.64 | 8.9 | 0.585 | 0.3573 | 0.6 |
| 133 | 19.88 | 8.8 | 0.306 | 0.2352 | 0.3 |
| 134 | 19.95 | 8.7 | 0.235 | 0.2910 | 0.1 |
| 135 | 20.70 | 8.3 | 0.069 | 0.0711 | 0.1 |
| 136 | 20.75 | 8.2 | 0.243 | 0.0703 | 0.6 |
| 137 | 21.04 | 8.0 | 0.181 | 0.2154 | 0.1 |
| 138 | 21.10 | 8.0 | 0.194 | 0.2490 | 0.1 |
| 139 | 21.33 | 7.9 | 0.133 | 0.3241 | 0.0 |
| 140 | 21.37 | 7.8 | 0.195 | 0.3019 | 0.1 |
| 141 | 21.67 | 7.7 | 0.382 | 0.2458 | 0.4 |
| 142 | 21.79 | 7.6 | 0.294 | 0.3475 | 0.1 |
| 143 | 22.06 | 7.4 | 0.882 | 0.6639 | 0.6 |
| 144 | 22.41 | 7.2 | 1.049 | 0.5372 | 1.0 |
| 145 | 23.11 | 6.8 | 0.355 | 0.3923 | 0.2 |
| 146 | 23.26 | 6.8 | 0.347 | 0.1610 | 0.3 |
| 147 | 24.30 | 6.2 | 0.503 | 0.1183 | 1.0 |
| 148 | 24.46 | 6.1 | 0.538 | 0.1153 | 1.0 |
| 149 | 24.98 | 5.8 | 0.700 | 0.1316 | 1.5 |
| 150 | 25.14 | 5.8 | 1.039 | 0.1719 | 2.6 |

The heat capacity comes to 2.31 MJ/(m³ K), and the last column to 0.129 W/(m K). The mean mode moves at 0.35 km/s and has a width of 0.31 THz, against a mean spacing between branches of 25.71/150 = 0.17 THz. Weighted by the particle conductivity, the median speed is 0.95 km/s, the median lifetime 1.1 ps and the median mean free path 0.82 nm.

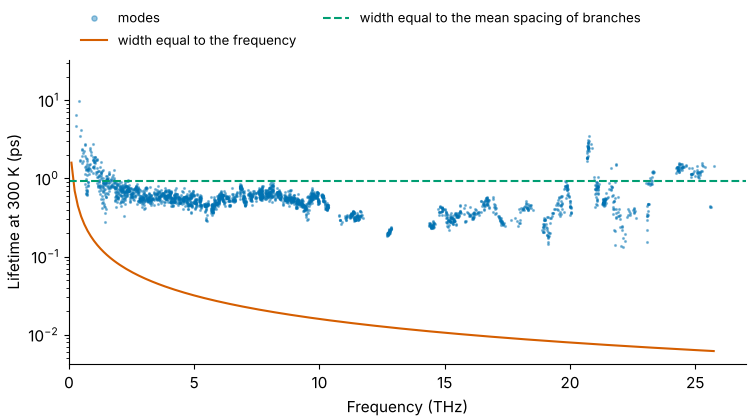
The lifetimes at 300 K of 2,500 modes of S37, picked at random from the mesh's distinct wave vectors. Modes below the dashed line overlap their neighbours, as do some above it where branches crowd. Below the solid line a mode would hardly oscillate, and none of those drawn lies there.

#### The conductivity

Conductivities are in W/(m K). x, y and z are the Cartesian axes in which the conventional cell's unit vectors are a = (1.000, 0.000, 0.000), b = (−0.266, 0.964, −0.012), c = (−0.197, −0.115, 0.974).

| T (K) | xx | yy | zz | yz | xz | xy | Mean as particles | Mean between branches | Mean in total | Width ÷ frequency, capped at 100%, mean by heat capacity |
| --- | --- | --- | --- | --- | --- | --- | --- | --- | --- | --- |
| 50 | 0.852 | 0.367 | 0.652 | 0.268 | 0.000 | 0.000 | 0.558 | 0.065 | 0.623 | 1.5% |
| 100 | 0.611 | 0.302 | 0.477 | 0.171 | 0.000 | 0.000 | 0.296 | 0.168 | 0.464 | 2.6% |
| 150 | 0.586 | 0.320 | 0.469 | 0.147 | 0.000 | 0.000 | 0.212 | 0.247 | 0.458 | 3.5% |
| 200 | 0.595 | 0.352 | 0.490 | 0.137 | 0.000 | 0.000 | 0.171 | 0.308 | 0.479 | 4.4% |
| 300 | 0.627 | 0.414 | 0.542 | 0.123 | 0.000 | 0.000 | 0.129 | 0.398 | 0.528 | 6.1% |
| 400 | 0.655 | 0.463 | 0.584 | 0.113 | 0.000 | 0.000 | 0.105 | 0.462 | 0.567 | 7.8% |
| 500 | 0.677 | 0.502 | 0.619 | 0.104 | 0.000 | 0.000 | 0.088 | 0.511 | 0.599 | 9.6% |
| 600 | 0.697 | 0.535 | 0.648 | 0.095 | 0.000 | 0.000 | 0.076 | 0.551 | 0.627 | 11.3% |
| 750 | 0.724 | 0.577 | 0.686 | 0.084 | 0.000 | 0.000 | 0.063 | 0.599 | 0.662 | 14.0% |
| 900 | 0.749 | 0.613 | 0.718 | 0.073 | 0.000 | 0.000 | 0.053 | 0.640 | 0.693 | 16.7% |

At 300 K the principal values are 0.339, 0.616 and 0.627, and the terms between branches give 76% of the mean. From 300 to 600 K the mean goes as T to the power 0.25, where particles with a classical heat capacity would give −1. The value at 50 K hangs on few modes, and is the least sure.

With the heat capacity C, the mean conductivity gives the diffusivity κ/C, which sets how fast a change of temperature spreads, and the effusivity √(κC), which sets how much heat a surface takes up.

| T (K) | κ (W/(m K)) | C (MJ/(m³ K)) | Diffusivity (mm²/s) | Effusivity (W √s/(m² K)) |
| --- | --- | --- | --- | --- |
| 100 | 0.464 | 1.18 | 0.393 | 740 |
| 300 | 0.528 | 2.31 | 0.229 | 1100 |
| 600 | 0.627 | 2.69 | 0.233 | 1300 |

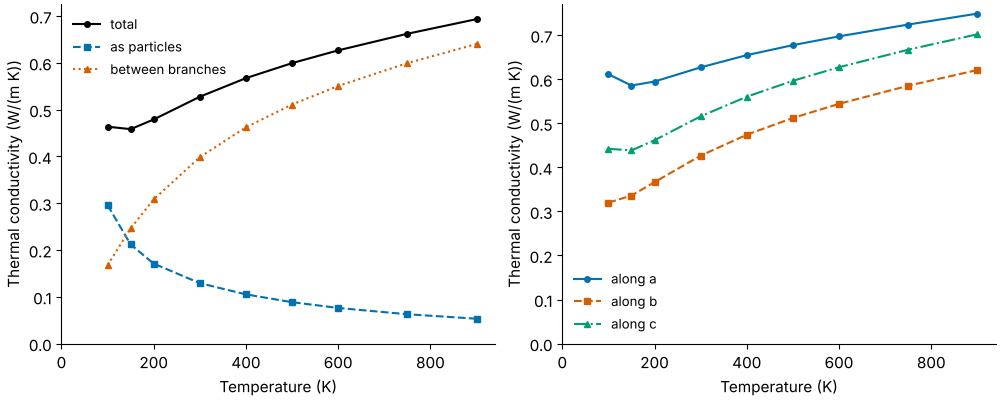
The lattice's thermal conductivity of S37, from the first run (on a mesh, with Lorentzian lines), as the mean over directions with its two parts (left), and in total along the conventional cell's axes (right).

#### Which phonons carry it

| Frequency (THz) | Particle conductivity at 300 K (mW/(m K)) |
| --- | --- |
| 0.00 to 1.29 | 57.9 |
| 1.29 to 2.57 | 17.1 |
| 2.57 to 3.86 | 9.1 |
| 3.86 to 5.15 | 5.5 |
| 5.15 to 6.44 | 2.8 |
| 6.44 to 7.72 | 3.8 |
| 7.72 to 9.01 | 5.4 |
| 9.01 to 10.30 | 3.2 |
| 10.30 to 11.58 | 2.4 |
| 11.58 to 12.87 | 0.3 |
| 12.87 to 14.16 | 0.0 |
| 14.16 to 15.44 | 1.5 |
| 15.44 to 16.73 | 4.5 |
| 16.73 to 18.02 | 1.9 |
| 18.02 to 19.31 | 2.4 |
| 19.31 to 20.59 | 1.7 |
| 20.59 to 21.88 | 1.5 |
| 21.88 to 23.17 | 1.8 |
| 23.17 to 24.45 | 1.7 |
| 24.45 to 25.74 | 4.6 |

| Mean free path up to (nm) | Share of the particle conductivity |
| --- | --- |
| 0.060 | 0.3% |
| 0.12 | 2.6% |
| 0.24 | 14.5% |
| 0.48 | 35.1% |
| 0.96 | 52.9% |
| 1.9 | 66.1% |
| 3.9 | 78.3% |
| 7.7 | 89.5% |
| 15 | 96.4% |

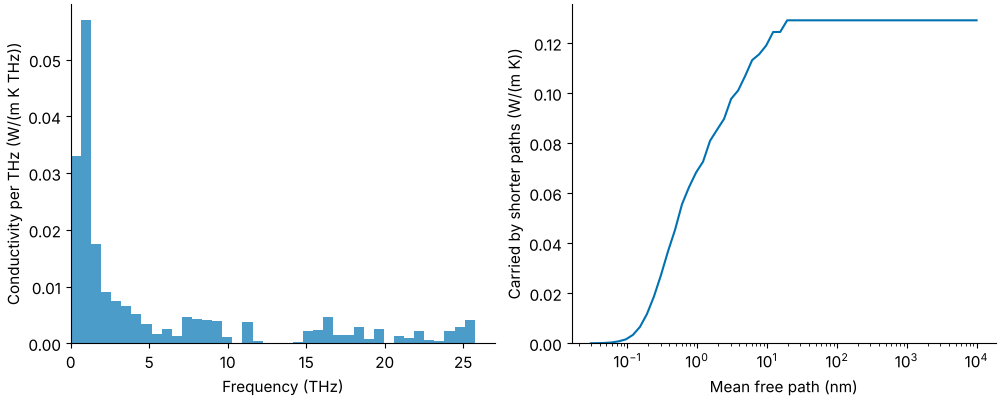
Which phonons of S37 carry the particle part of the conductivity at 300 K, by frequency (left) and accumulated over mean free path (right). Half of it comes from under 1.6 THz, and half from paths shorter than 0.82 nm.

Walls a distance L apart add a rate of about v/L to each mode. This is the mean conductivity with them, taking the terms between branches as unchanged, beside that of an isotopically pure crystal.

| T (K) | Large crystal | L = 10 nm | L = 30 nm | L = 100 nm | L = 1,000 nm | No isotopes |
| --- | --- | --- | --- | --- | --- | --- |
| 100 | 0.464 | 0.352 | 0.402 | 0.438 | 0.460 | 0.464 |
| 300 | 0.528 | 0.507 | 0.519 | 0.524 | 0.527 | 0.528 |
| 600 | 0.627 | 0.620 | 0.624 | 0.626 | 0.627 | 0.627 |

#### Convergence

At 300 K, as means over directions in W/(m K):

| Run | Wave vectors | Range of the constants (Å) | As particles | Between branches | Total |
| --- | --- | --- | --- | --- | --- |
| Main | 84 | 5.36 | 0.129 | 0.398 | 0.528 |
| Coarser mesh | 40 | 5.36 | 0.095 | 0.410 | 0.505 |
| Coarser mesh and shorter range | 40 | 4.40 | 0.092 | 0.412 | 0.504 |

The runs' differences give an error bar on the mean at 300 K. Where the finer mesh gives more, what a mesh misses is taken to go as its spacing.

| Source | Arithmetic | Change (W/(m K)) |
| --- | --- | --- |
| Mesh, carried on to an endless one | (0.528 − 0.505)/(∛(84/40) − 1) | 0.082 |
| Range of the constants | 0.504 − 0.505 | −0.001 |

The root of the sum of their squares is 0.082 W/(m K).

A finite mesh misses the longest sound waves, and relaxation times treat collisions that keep the crystal momentum as if they resisted the flow. Both tend to make the value too low, and leaving out four-phonon scattering and defects makes it too high.

### The polymorph's values

At 300 K the mean is 0.53 ± 0.08 W/(m K). That bar is the mean's alone, and covers the mesh and the range of the third-order constants, but those constants weren't tested against DFT for S37. It doesn't cover the harmonic supercell's size, four-phonon scattering, the shift of frequencies with temperature or defects, which may matter more.

At 300 K S37 conducts 0.627, 0.427 and 0.516 W/(m K) along its conventional axes a, b and c. Half of its particle part comes from mean free paths under 0.82 nm, and grains of 30 nm would bring the mean down to 0.519 W/(m K).

The formula for the coherence counts beating within one layer, chain or molecular unit as flow, even where no force joins that unit to the next. So it can overstate the conductivity across weak bonds, and with it the mean, which the bar doesn't cover. The potential has no spins, so magnetic order, its heat capacity and its coupling to the lattice are left out. In S37 58% of the rms force at 600 K isn't harmonic, so its values at that temperature and above are rough. For F in S37 44% of the rms force isn't harmonic at 300 K, so that element's motion is rough from there. No separate long-range electric term is added to the phonons, so the splitting of longitudinal from transverse optical modes is missing at Γ and rough near it. The values are for a perfect crystal, and assume that the phase survives at each temperature.

The terms between branches here have Lorentzian lines, which overstate the pairs of modes that lie far apart in frequency. A rough test took the modes as damped oscillators instead, with 16 wave vectors, a small supercell and the widths found before. At 300 K it lowers the mean conductivity of S37 by 15%, or 25% in the worst direction. So the values with Lorentzians are probably too high by about that much, which their bars don't cover.

Further known sources of error: the mesh of k-points or wave vectors.

## Inelastic neutron scattering of polymorph S37

The phonons here are calculated in the learned interatomic potential that was used for the structure search.

A neutron that creates a phonon loses that phonon's energy, so the scattering at each momentum transfer Q maps the spectrum. For one mode of angular frequency ω and eigenvector e, the strength is |Σ b·exp(−Q·U·Q/2)·(Q·e)/√m|²·(n + 1)·ħ/(2ω). Σ runs over the primitive cell's N atoms, b is the natural element's coherent scattering length in pymatgen's table, U the atom's mean square displacement, m its mass and n the mode's occupation. The dynamical matrix is taken at Q with the atoms' positions in its phases, so e already holds the phase factor through which the atoms interfere. S(Q, E) is the sum of the strengths in an energy bin, averaged over the directions of Q, and divided by N and by the bin's width. Modes under 0.1 THz are left out.

### Polymorph S37

The phonons are the learned potential's, from a supercell of 3000 atoms. In each of 40 shells of Q, 0.25 1/Å thick, 100 vectors were drawn at random. The table gives S(Q, E) in thousandths of fm² per meV and atom, averaged over ranges of Q in 1/Å. Empty rows are skipped. Below the optical modes the scattering comes from few of the vectors, and is the least sure. Warming fills the low modes, but its thermal factor also weakens every one-phonon line, so the warm spectrum can lie under the cold one at high energies.

| Energy (meV) | 20 K, Q 0 to 2 | 20 K, Q 2 to 4 | 20 K, Q 4 to 6 | 20 K, Q 6 to 8 | 20 K, Q 8 to 10 | 300 K, Q 2 to 10 |
| --- | --- | --- | --- | --- | --- | --- |
| 0.0 to 2.6 | 1.7 | 26.7 | 66.8 | 125.7 | 163.9 | 272.3 |
| 2.6 to 5.3 | 4.6 | 77.0 | 189.8 | 304.5 | 384.6 | 388.9 |
| 5.3 to 7.9 | 3.6 | 62.6 | 155.7 | 246.5 | 316.7 | 250.9 |
| 7.9 to 10.5 | 2.7 | 53.6 | 127.7 | 202.3 | 269.4 | 171.9 |
| 10.5 to 13.2 | 2.1 | 36.8 | 89.4 | 145.9 | 194.3 | 103.3 |
| 13.2 to 15.8 | 1.7 | 26.2 | 62.5 | 99.0 | 133.5 | 64.0 |
| 15.8 to 18.4 | 2.1 | 29.2 | 70.2 | 116.2 | 154.2 | 63.5 |
| 18.4 to 21.1 | 2.4 | 26.9 | 64.6 | 106.3 | 139.6 | 52.1 |
| 21.1 to 23.7 | 1.7 | 17.1 | 39.9 | 66.2 | 90.6 | 30.4 |
| 23.7 to 26.3 | 2.7 | 22.4 | 53.6 | 92.9 | 127.5 | 40.5 |
| 26.3 to 29.0 | 2.4 | 14.9 | 35.5 | 60.8 | 82.3 | 22.6 |
| 29.0 to 31.6 | 2.0 | 10.4 | 26.9 | 47.5 | 63.3 | 18.3 |
| 31.6 to 34.2 | 3.0 | 15.0 | 37.1 | 62.2 | 86.1 | 20.5 |
| 34.2 to 36.9 | 3.1 | 13.6 | 33.7 | 58.2 | 79.3 | 18.3 |
| 36.9 to 39.5 | 2.6 | 10.5 | 26.0 | 46.0 | 63.8 | 14.8 |
| 39.5 to 42.2 | 3.5 | 10.8 | 28.7 | 52.3 | 72.7 | 19.5 |
| 42.2 to 44.8 | 1.0 | 3.3 | 8.9 | 16.2 | 23.8 | 6.1 |
| 44.8 to 47.4 | 0.9 | 4.2 | 10.7 | 18.9 | 27.6 | 7.7 |
| 47.4 to 50.1 | 0.5 | 2.3 | 5.7 | 10.0 | 13.8 | 4.1 |
| 50.1 to 52.7 | 0.1 | 0.7 | 1.5 | 2.9 | 4.7 | 1.2 |
| 52.7 to 55.3 | 0.2 | 2.0 | 4.9 | 8.4 | 11.4 | 3.5 |
| 58.0 to 60.6 | 0.2 | 2.4 | 6.2 | 11.2 | 16.1 | 4.4 |
| 60.6 to 63.2 | 0.3 | 3.2 | 8.0 | 14.3 | 21.2 | 5.9 |
| 63.2 to 65.9 | 0.4 | 3.4 | 8.3 | 15.3 | 20.4 | 5.9 |
| 65.9 to 68.5 | 0.2 | 2.1 | 5.1 | 9.2 | 13.5 | 3.6 |
| 68.5 to 71.1 | 0.3 | 2.2 | 5.7 | 9.6 | 14.5 | 3.3 |
| 71.1 to 73.8 | 0.2 | 1.2 | 3.1 | 5.4 | 6.7 | 1.9 |
| 73.8 to 76.4 | 0.2 | 1.5 | 3.7 | 6.2 | 8.7 | 2.4 |
| 76.4 to 79.0 | 0.4 | 1.4 | 3.8 | 7.3 | 10.1 | 2.7 |
| 79.0 to 81.7 | 0.4 | 1.9 | 4.7 | 8.6 | 12.1 | 2.9 |
| 81.7 to 84.3 | 0.4 | 1.7 | 4.4 | 7.3 | 10.7 | 1.8 |
| 84.3 to 86.9 | 0.4 | 1.8 | 4.6 | 8.0 | 11.5 | 2.0 |
| 86.9 to 89.6 | 0.8 | 3.2 | 7.9 | 13.6 | 20.0 | 3.6 |
| 89.6 to 92.2 | 0.3 | 1.9 | 4.9 | 7.7 | 11.3 | 1.9 |
| 92.2 to 94.8 | 0.1 | 0.5 | 1.1 | 1.9 | 2.8 | 0.6 |
| 94.8 to 97.5 | 0.3 | 1.2 | 3.2 | 5.7 | 8.1 | 1.8 |
| 100.1 to 102.7 | 0.2 | 1.2 | 2.9 | 4.6 | 7.9 | 1.5 |
| 102.7 to 105.4 | 0.1 | 0.7 | 1.9 | 3.3 | 4.8 | 1.1 |
| 105.4 to 108.0 | 0.0 | 0.0 | 0.2 | 0.2 | 0.3 | 0.1 |

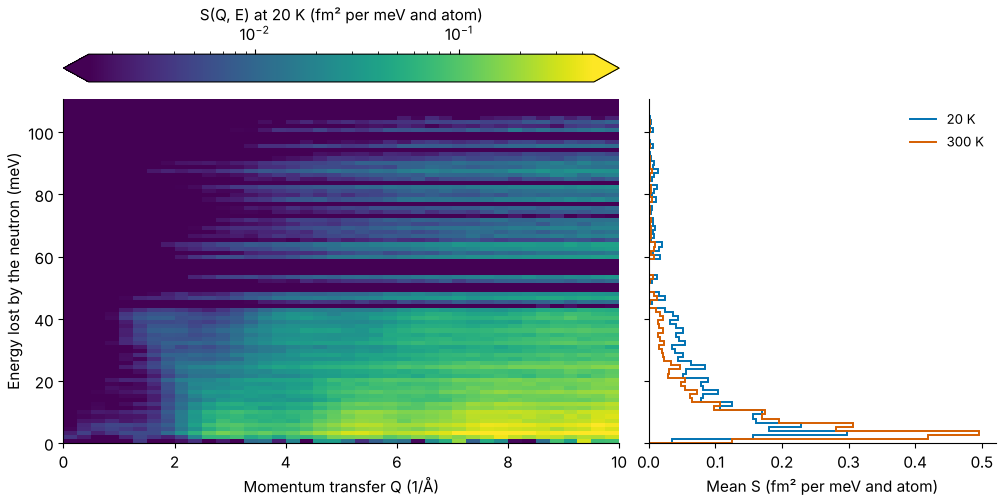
The coherent one-phonon scattering by a powder of S37 at 20 K (left, on a logarithmic scale), and its mean over Q from 2 to 10 1/Å at two temperatures (right). The speckle comes from sampling 100 vectors in each shell of Q.

These are the peaks of the mean spectrum at 20 K. A peak is a bin, 1.32 meV wide, that stands over three combined standard errors above the dip between it and any higher one. The search starts after the first bin that lies wholly above 0.1 THz, and at most the ten highest are listed.

| Energy (meV) | THz | S (fm² per meV and atom) | Standard error of S over ten batches of directions |
| --- | --- | --- | --- |
| 3.3 | 0.80 | 0.2975 | ±0.0038 |
| 5.9 | 1.43 | 0.2292 | ±0.0024 |
| 9.9 | 2.39 | 0.1697 | ±0.0016 |
| 12.5 | 3.03 | 0.1254 | ±0.0011 |
| 16.5 | 3.98 | 0.1039 | ±0.0008 |
| 20.4 | 4.94 | 0.0898 | ±0.0012 |
| 24.4 | 5.89 | 0.0843 | ±0.0007 |
| 28.3 | 6.85 | 0.0518 | ±0.0008 |
| 32.3 | 7.80 | 0.0549 | ±0.0004 |
| 36.2 | 8.76 | 0.0515 | ±0.0008 |

### Limits

As a test, six supercells were drawn from the harmonic phonons' own distribution of displacements, with zero-point motion. This is the rms force that the harmonic constants miss in them, as a share of the whole, at the first of 100, 300 and 600 K where it passes 40%. The test's supercell is smaller than the phonons', and has harmonic constants of its own. A large share need not shift an element's mean frequency much.

| T (K) | All atoms of S37 | F | V | Sb | Ce |
| --- | --- | --- | --- | --- | --- |
| 300 | 40% | 44% | 34% | 32% | 33% |
| 600 | 58% | 64% | 45% | 49% | 43% |

The bars cover the sampling alone. Incoherent scattering, absorption, scattering by several phonons and the modes' widths are left out, as is which Q and E an instrument can reach. In S37 58% of the rms force at 600 K isn't harmonic, so its values at that temperature and above are rough. For F in S37 44% of the rms force isn't harmonic at 300 K, so that element's motion is rough from there. No separate long-range electric term is added to the phonons, so the splitting of longitudinal from transverse optical modes is missing at Γ and rough near it. The potential has no spins, and magnetic scattering is left out.

## Powder patterns and thermal motion of polymorph S37

DFT here is VASP in r²SCAN+rVV10.

The phonons here are calculated in the learned interatomic potential that was used for the structure search.

A powder pattern is how a laboratory would recognise the phase. The lines' places follow from the cell by Bragg's law, λ = 2d sin θ, and their strengths from the structure factor F = Σ f·exp(−2π² g·U·g)·exp(2πi g·r), summed over the atoms. Here g is the reciprocal vector of length 1/d, r an atom's place, U its tensor of mean square displacements, and f its scattering strength. For X-rays f starts at the atomic number and falls with sin θ/λ, and for neutrons it's a fixed length, which doesn't grow with the atomic number. Both come from standard tables for neutral, natural atoms. The wavelength is set to λ = 1.5406 Å (copper Kα₁) throughout.

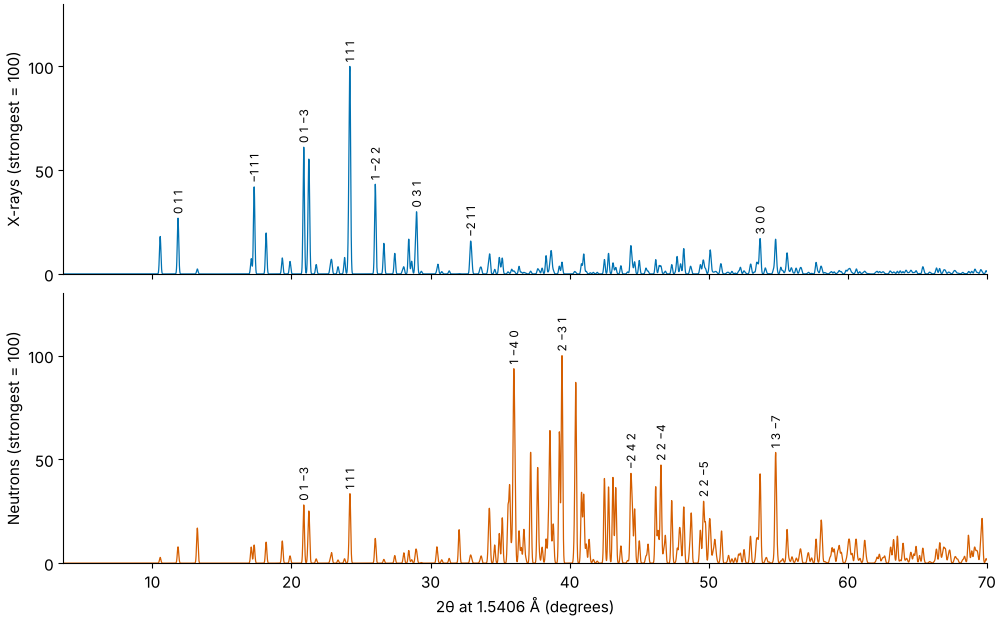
The calculated powder pattern of S37, for X-rays (top) and neutrons (bottom). Lines are given a full width of 0.12°, and some strong peaks are labelled, in the conventional cell of S37, by the reflection that adds the most at their top.

### Polymorph S37

DFT's static cell, in P1, has a = 5.373, b = 10.078 and c = 13.655 Å, with α = 92.7°, β = 101.3° and γ = 105.4°. The thermal strain comes from the learned potential's phonons in twelve strained cells. To first order it is the elastic compliance times Σ E·γ/V, where E is a mode's energy with its zero-point part, γ its Grüneisen tensor and V the volume. At 300 K that gives 1.36%, 1.13% and 0.63% along a, b and c. The cell then has a = 5.446, b = 10.190 and c = 13.739 Å, with α = 93.5°, β = 101.4° and γ = 105.5°, which is 2.9% larger in volume. The fractional coordinates are left as DFT's.

#### Thermal motion

An atom of mass m has U = Σ E·e·e*/(m·ω²), averaged over the mesh's wave vectors and summed over the branches, where E is a mode's energy with its zero-point part and e the atom's part of its eigenvector. These come from the learned potential's harmonic phonons, on a mesh of 12×6×4. A finite mesh misses a little of the longest waves' motion. At 300 K the distinct sites have the following, in Å², with B = 8π²U for the mean.

| Element and Wyckoff letter | x | y | z | Least U | Middle | Greatest | Mean U | B |
| --- | --- | --- | --- | --- | --- | --- | --- | --- |
| F a | 0.7889 | 0.0141 | 0.5618 | 0.0194 | 0.0303 | 0.0476 | 0.0325 | 2.56 |
| F a | 0.7609 | 0.8178 | 0.7598 | 0.0215 | 0.0320 | 0.0494 | 0.0343 | 2.71 |
| F a | 0.9989 | 0.8156 | 0.2173 | 0.0141 | 0.0603 | 0.0644 | 0.0463 | 3.65 |
| F a | 0.8994 | 0.8900 | 0.4032 | 0.0190 | 0.0306 | 0.1640 | 0.0712 | 5.62 |
| F a | 0.6776 | 0.4393 | 0.5509 | 0.0130 | 0.0241 | 0.0426 | 0.0266 | 2.10 |
| F a | 0.3742 | 0.9030 | 0.8539 | 0.0153 | 0.0198 | 0.0249 | 0.0200 | 1.58 |
| F a | 0.6246 | 0.2379 | 0.4247 | 0.0147 | 0.0342 | 0.0446 | 0.0312 | 2.46 |
| F a | 0.2237 | 0.0898 | 0.2093 | 0.0158 | 0.0357 | 0.0678 | 0.0397 | 3.14 |
| F a | 0.3833 | 0.9696 | 0.3720 | 0.0254 | 0.0350 | 0.1014 | 0.0539 | 4.26 |
| F a | 0.0905 | 0.0339 | 0.7344 | 0.0102 | 0.0179 | 0.0369 | 0.0217 | 1.71 |
| F a | 0.4829 | 0.7586 | 0.5770 | 0.0100 | 0.0243 | 0.0633 | 0.0326 | 2.57 |
| F a | 0.7458 | 0.0108 | 0.2287 | 0.0228 | 0.0440 | 0.1102 | 0.0590 | 4.66 |
| F a | 0.1867 | 0.6145 | 0.3807 | 0.0106 | 0.0240 | 0.0310 | 0.0218 | 1.72 |
| F a | 0.5276 | 0.9919 | 0.6939 | 0.0099 | 0.0199 | 0.0374 | 0.0224 | 1.77 |
| F a | 0.3352 | 0.2025 | 0.5728 | 0.0169 | 0.0351 | 0.0405 | 0.0308 | 2.44 |
| F a | 0.1082 | 0.1557 | 0.3827 | 0.0127 | 0.0256 | 0.0325 | 0.0236 | 1.86 |
| F a | 0.1704 | 0.4044 | 0.5062 | 0.0147 | 0.0236 | 0.0311 | 0.0231 | 1.83 |
| F a | 0.4794 | 0.7417 | 0.2676 | 0.0162 | 0.0267 | 0.0328 | 0.0252 | 1.99 |
| F a | 0.9958 | 0.8051 | 0.6058 | 0.0102 | 0.0215 | 0.0473 | 0.0264 | 2.08 |
| F a | 0.7004 | 0.6322 | 0.4215 | 0.0108 | 0.0214 | 0.0315 | 0.0212 | 1.67 |
| F a | 0.7877 | 0.5150 | 0.0624 | 0.0195 | 0.0302 | 0.0478 | 0.0325 | 2.57 |
| F a | 0.8088 | 0.3164 | 0.2594 | 0.0216 | 0.0320 | 0.0493 | 0.0343 | 2.71 |
| F a | 0.0357 | 0.3162 | 0.7177 | 0.0141 | 0.0604 | 0.0644 | 0.0463 | 3.66 |
| F a | 0.3968 | 0.3901 | 0.9032 | 0.0190 | 0.0307 | 0.1637 | 0.0711 | 5.62 |
| F a | 0.3062 | 0.9402 | 0.0501 | 0.0131 | 0.0242 | 0.0424 | 0.0266 | 2.10 |
| F a | 0.3781 | 0.4033 | 0.3554 | 0.0153 | 0.0198 | 0.0250 | 0.0200 | 1.58 |
| F a | 0.7341 | 0.9054 | 0.0049 | 0.0146 | 0.0238 | 0.0310 | 0.0231 | 1.83 |
| F a | 0.0745 | 0.5898 | 0.7103 | 0.0158 | 0.0357 | 0.0676 | 0.0397 | 3.13 |
| F a | 0.4946 | 0.5119 | 0.7293 | 0.0228 | 0.0440 | 0.1100 | 0.0590 | 4.65 |
| F a | 0.1523 | 0.4918 | 0.1960 | 0.0099 | 0.0197 | 0.0375 | 0.0224 | 1.77 |
| F a | 0.4076 | 0.3082 | 0.1053 | 0.0101 | 0.0216 | 0.0474 | 0.0264 | 2.08 |
| F a | 0.9593 | 0.4680 | 0.8731 | 0.0253 | 0.0349 | 0.1013 | 0.0538 | 4.25 |
| F a | 0.3414 | 0.1302 | 0.9202 | 0.0107 | 0.0212 | 0.0315 | 0.0211 | 1.67 |
| F a | 0.6726 | 0.5346 | 0.2348 | 0.0102 | 0.0177 | 0.0371 | 0.0217 | 1.71 |
| F a | 0.4363 | 0.7048 | 0.0735 | 0.0170 | 0.0351 | 0.0404 | 0.0308 | 2.43 |
| F a | 0.4289 | 0.6559 | 0.8837 | 0.0128 | 0.0256 | 0.0324 | 0.0236 | 1.86 |
| F a | 0.0341 | 0.7375 | 0.9241 | 0.0147 | 0.0342 | 0.0446 | 0.0311 | 2.46 |
| F a | 0.5259 | 0.2408 | 0.7667 | 0.0161 | 0.0267 | 0.0327 | 0.0252 | 1.99 |
| F a | 0.8440 | 0.2588 | 0.0772 | 0.0101 | 0.0243 | 0.0633 | 0.0326 | 2.57 |
| F a | 0.7976 | 0.1118 | 0.8798 | 0.0106 | 0.0238 | 0.0310 | 0.0218 | 1.72 |
| V a | 0.4494 | 0.0793 | 0.8039 | 0.0091 | 0.0097 | 0.0156 | 0.0114 | 0.90 |
| V a | 0.7772 | 0.8988 | 0.6509 | 0.0090 | 0.0097 | 0.0231 | 0.0139 | 1.10 |
| V a | 0.3995 | 0.2961 | 0.4753 | 0.0130 | 0.0148 | 0.0172 | 0.0150 | 1.18 |
| V a | 0.4262 | 0.5801 | 0.3050 | 0.0091 | 0.0097 | 0.0156 | 0.0115 | 0.91 |
| V a | 0.7646 | 0.4003 | 0.1516 | 0.0090 | 0.0097 | 0.0231 | 0.0139 | 1.10 |
| V a | 0.3671 | 0.7972 | 0.9751 | 0.0131 | 0.0147 | 0.0172 | 0.0150 | 1.18 |
| Sb a | 0.0516 | 0.9760 | 0.3026 | 0.0123 | 0.0186 | 0.0364 | 0.0224 | 1.77 |
| Sb a | 0.2280 | 0.4765 | 0.8033 | 0.0123 | 0.0187 | 0.0364 | 0.0225 | 1.77 |
| Ce a | 0.0588 | 0.6056 | 0.5326 | 0.0086 | 0.0096 | 0.0214 | 0.0132 | 1.04 |
| Ce a | 0.0720 | 0.1079 | 0.0329 | 0.0085 | 0.0096 | 0.0214 | 0.0132 | 1.04 |

| T (K) | Mean U of F | Mean U of V | Mean U of Sb | Mean U of Ce |
| --- | --- | --- | --- | --- |
| 0 | 0.0054 | 0.0019 | 0.0019 | 0.0014 |
| 100 | 0.0125 | 0.0050 | 0.0077 | 0.0046 |
| 200 | 0.0226 | 0.0092 | 0.0151 | 0.0089 |
| 300 | 0.0332 | 0.0135 | 0.0225 | 0.0132 |
| 400 | 0.0438 | 0.0178 | 0.0299 | 0.0175 |
| 600 | 0.0653 | 0.0266 | 0.0447 | 0.0262 |
| 900 | 0.0977 | 0.0397 | 0.0671 | 0.0393 |

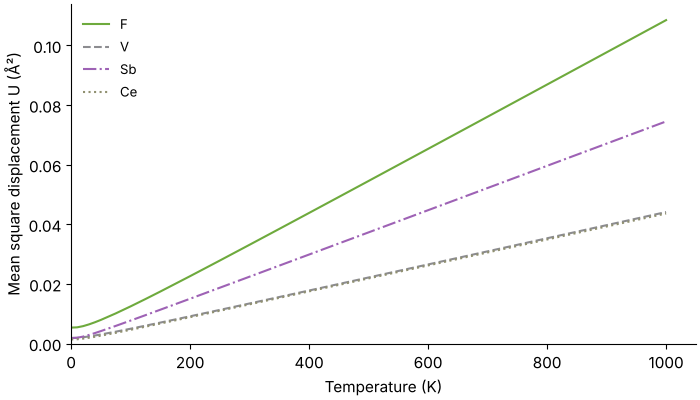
The harmonic mean square displacement along one direction in S37, averaged over directions and over each element's atoms. What remains at 0 K is zero-point motion.

#### The strongest X-ray line, worked through

For 0 1 −3, d = 4.2502 Å, so 2θ = 20.88° and sin θ/λ = 0.1176 per Å. Each element's sum is over its atoms in the calculated cell of 50, and holds their phases and thermal factors.

| Element | f (electrons) | Sum, real part | Imaginary part |
| --- | --- | --- | --- |
| F | 8.06 | 3.373 | −1.408 |
| V | 19.82 | 2.207 | −3.780 |
| Sb | 46.14 | 1.787 | 0.805 |
| Ce | 51.79 | 1.957 | 0.104 |

Adding f times each sum gives |F| = 258.5 electrons. The line's strength is |F|² times the number of equivalent reflections, 2, times the Lorentz and polarisation factor (1 + cos²2θ)/(sin²θ·cos θ) = 58.0. Neutrons have the same form without the factor 1 + cos²2θ.

#### Lines

From 2θ = 3.1° to 70°, 442 distinct reflections reach 1% of the strongest for X-rays or for neutrons. These are the 150 strongest. Reflections that overlap are listed apart.

| h k l | d (Å) | 2θ (°) | Equivalents | X-ray F (electrons) | X-ray strength (strongest = 100) | Neutron F (fm) | Neutron strength (strongest = 100) |
| --- | --- | --- | --- | --- | --- | --- | --- |
| 0 1 −1 | 8.3694 | 10.56 | 2 | 70.1 | 29.6 | 6.0 | 3.7 |
| 0 1 1 | 7.4654 | 11.84 | 2 | 96.0 | 44.0 | 11.4 | 10.5 |
| 0 0 2 | 6.6854 | 13.23 | 2 | 32.1 | 3.9 | 18.7 | 22.7 |
| 1 0 0 | 5.1176 | 17.31 | 2 | 124.9 | 34.4 | 12.6 | 6.0 |
| −1 1 1 | 5.1147 | 17.32 | 2 | 125.4 | 34.6 | 12.3 | 5.7 |
| 0 2 0 | 4.8758 | 18.18 | 2 | 127.3 | 32.3 | 19.8 | 13.6 |
| 1 −1 1 | 4.5855 | 19.34 | 2 | 58.6 | 6.0 | 15.2 | 7.1 |
| 1 0 −2 | 4.5855 | 19.34 | 2 | 61.3 | 6.6 | 15.3 | 7.2 |
| 0 1 −3 | 4.2502 | 20.88 | 2 | 258.5 | 100.0 | 37.7 | 37.6 |
| 0 2 −2 | 4.1847 | 21.21 | 2 | 161.5 | 37.8 | 23.9 | 14.7 |
| 1 1 −1 | 4.1753 | 21.26 | 2 | 153.6 | 34.0 | 21.9 | 12.3 |
| 1 −2 0 | 4.1723 | 21.28 | 2 | 150.4 | 32.6 | 21.6 | 12.0 |
| 0 1 3 | 3.8820 | 22.89 | 2 | 89.3 | 9.9 | 16.8 | 6.3 |
| 0 2 2 | 3.7327 | 23.82 | 2 | 106.8 | 13.0 | 11.8 | 2.8 |
| 1 0 2 | 3.6872 | 24.12 | 2 | 135.9 | 20.5 | 7.6 | 1.2 |
| −1 1 3 | 3.6850 | 24.13 | 2 | 132.7 | 19.5 | 7.1 | 1.0 |
| 1 1 1 | 3.6754 | 24.20 | 2 | 263.8 | 76.6 | 33.6 | 22.5 |
| −1 2 2 | 3.6722 | 24.22 | 2 | 266.3 | 78.0 | 33.8 | 22.7 |
| 1 1 −3 | 3.4210 | 26.03 | 2 | 192.3 | 34.9 | 21.2 | 7.8 |
| 1 −2 2 | 3.4202 | 26.03 | 2 | 195.1 | 36.0 | 21.8 | 8.2 |
| 0 0 4 | 3.3427 | 26.65 | 2 | 163.9 | 24.1 | 12.1 | 2.4 |
| 0 3 −1 | 3.2489 | 27.43 | 2 | 138.5 | 16.2 | 17.7 | 4.9 |
| 1 −1 3 | 3.1367 | 28.43 | 2 | 131.1 | 13.5 | 16.6 | 4.0 |
| 1 0 −4 | 3.1360 | 28.44 | 2 | 133.9 | 14.0 | 16.9 | 4.2 |
| 1 2 −2 | 3.0847 | 28.92 | 2 | 120.6 | 11.0 | 15.6 | 3.4 |
| 1 −3 1 | 3.0829 | 28.94 | 2 | 123.9 | 11.6 | 15.9 | 3.6 |
| 0 3 1 | 3.0753 | 29.01 | 2 | 234.0 | 41.1 | 19.7 | 5.5 |
| 0 2 −4 | 2.9248 | 30.54 | 2 | 102.6 | 7.1 | 7.9 | 0.8 |
| 0 3 −3 | 2.7898 | 32.06 | 2 | 18.8 | 0.2 | 43.1 | 21.7 |
| −2 1 1 | 2.7229 | 32.87 | 2 | 188.4 | 20.4 | 19.6 | 4.3 |
| 1 1 3 | 2.7172 | 32.94 | 2 | 113.5 | 7.4 | 11.4 | 1.4 |
| −1 2 4 | 2.7155 | 32.96 | 2 | 111.5 | 7.1 | 10.6 | 1.3 |
| 1 2 2 | 2.6193 | 34.21 | 2 | 33.0 | 0.6 | 28.9 | 8.7 |
| −1 3 3 | 2.6174 | 34.23 | 2 | 30.6 | 0.5 | 29.8 | 9.2 |
| 0 2 4 | 2.6151 | 34.26 | 2 | 161.6 | 13.7 | 40.3 | 16.8 |
| 1 2 −4 | 2.5659 | 34.94 | 2 | 115.8 | 6.7 | 30.6 | 9.3 |
| 1 −3 3 | 2.5652 | 34.95 | 2 | 109.1 | 6.0 | 31.4 | 9.8 |
| 1 0 4 | 2.5509 | 35.15 | 2 | 111.1 | 6.1 | 38.7 | 14.8 |
| −1 1 5 | 2.5498 | 35.17 | 2 | 112.5 | 6.3 | 38.7 | 14.8 |
| 2 −1 1 | 2.5221 | 35.57 | 2 | 39.3 | 0.7 | 43.4 | 18.2 |
| −2 1 3 | 2.5214 | 35.58 | 2 | 42.7 | 0.9 | 41.2 | 16.4 |
| 1 −2 4 | 2.5136 | 35.69 | 2 | 16.5 | 0.1 | 50.1 | 24.1 |
| 1 1 −5 | 2.5136 | 35.69 | 2 | 19.4 | 0.2 | 50.1 | 24.1 |
| 0 1 5 | 2.5037 | 35.84 | 2 | 88.2 | 3.7 | 33.5 | 10.7 |
| 1 3 −1 | 2.4951 | 35.96 | 2 | 46.4 | 1.0 | 77.6 | 56.8 |
| 1 −4 0 | 2.4935 | 35.99 | 2 | 47.4 | 1.1 | 76.8 | 55.6 |
| 0 3 3 | 2.4885 | 36.06 | 2 | 49.0 | 1.1 | 77.9 | 57.0 |
| 2 0 −3 | 2.4687 | 36.36 | 2 | 80.3 | 3.0 | 33.7 | 10.5 |
| 2 −2 1 | 2.4684 | 36.37 | 2 | 81.0 | 3.0 | 33.4 | 10.3 |
| 1 3 0 | 2.4468 | 36.70 | 2 | 39.1 | 0.7 | 35.3 | 11.3 |
| −1 4 1 | 2.4451 | 36.73 | 2 | 35.4 | 0.6 | 34.9 | 11.1 |
| 2 0 1 | 2.4160 | 37.19 | 2 | 53.2 | 1.2 | 63.9 | 36.3 |
| −2 2 3 | 2.4144 | 37.21 | 2 | 48.8 | 1.0 | 65.0 | 37.5 |
| 0 4 −2 | 2.3839 | 37.70 | 2 | 94.1 | 3.8 | 84.0 | 61.1 |
| 1 3 −3 | 2.3481 | 38.30 | 2 | 135.4 | 7.5 | 30.7 | 7.9 |
| 1 −4 2 | 2.3470 | 38.32 | 2 | 132.1 | 7.2 | 30.6 | 7.9 |
| 1 1 4 | 2.3381 | 38.47 | 2 | 38.7 | 0.6 | 37.3 | 11.6 |
| −1 2 5 | 2.3368 | 38.49 | 2 | 37.9 | 0.6 | 37.7 | 11.9 |
| 1 2 3 | 2.3320 | 38.58 | 2 | 89.3 | 3.2 | 71.4 | 42.4 |
| −1 3 4 | 2.3305 | 38.60 | 2 | 87.9 | 3.1 | 71.6 | 42.5 |
| −1 4 2 | 2.3257 | 38.68 | 2 | 131.3 | 6.9 | 5.7 | 0.3 |
| 2 1 0 | 2.3184 | 38.81 | 2 | 56.1 | 1.3 | 40.6 | 13.6 |
| −2 3 2 | 2.3165 | 38.84 | 2 | 59.8 | 1.4 | 38.3 | 12.1 |
| 2 −2 2 | 2.2928 | 39.26 | 2 | 91.3 | 3.2 | 71.6 | 41.3 |
| 2 0 −4 | 2.2927 | 39.26 | 2 | 86.4 | 2.9 | 73.4 | 43.4 |
| 2 1 −3 | 2.2828 | 39.44 | 2 | 98.1 | 3.7 | 85.3 | 58.1 |
| 1 2 −5 | 2.2818 | 39.46 | 2 | 50.9 | 1.0 | 35.3 | 9.9 |
| 2 −3 1 | 2.2818 | 39.46 | 2 | 100.2 | 3.9 | 85.7 | 58.6 |
| 1 −3 4 | 2.2815 | 39.47 | 2 | 48.4 | 0.9 | 34.9 | 9.7 |
| 1 −1 5 | 2.2335 | 40.35 | 2 | 48.2 | 0.8 | 33.5 | 8.6 |
| 1 0 −6 | 2.2330 | 40.36 | 2 | 48.1 | 0.8 | 33.5 | 8.6 |
| −2 2 4 | 2.2285 | 40.44 | 2 | 15.2 | 0.1 | 30.9 | 7.3 |
| 0 0 6 | 2.2285 | 40.44 | 2 | 46.4 | 0.8 | 114.4 | 100.0 |
| 0 4 2 | 2.2070 | 40.85 | 2 | 148.5 | 7.8 | 77.4 | 44.9 |
| 2 1 1 | 2.2007 | 40.98 | 2 | 95.8 | 3.2 | 41.3 | 12.7 |
| −2 3 3 | 2.1989 | 41.01 | 2 | 96.5 | 3.3 | 38.5 | 11.1 |
| 0 3 −5 | 2.1980 | 41.03 | 2 | 171.6 | 10.4 | 57.5 | 24.6 |
| 1 0 5 | 2.1795 | 41.39 | 2 | 9.0 | 0.0 | 32.5 | 7.7 |
| −1 1 6 | 2.1787 | 41.41 | 2 | 10.3 | 0.0 | 32.4 | 7.7 |
| 0 2 −6 | 2.1251 | 42.50 | 2 | 187.0 | 11.4 | 88.5 | 54.7 |
| 2 −1 3 | 2.1115 | 42.79 | 2 | 159.9 | 8.2 | 60.2 | 25.1 |
| −2 1 5 | 2.1107 | 42.81 | 2 | 160.6 | 8.3 | 60.1 | 24.9 |
| 2 −2 3 | 2.0964 | 43.11 | 2 | 117.4 | 4.3 | 64.6 | 28.4 |
| 2 0 −5 | 2.0962 | 43.12 | 2 | 113.8 | 4.1 | 62.9 | 27.0 |
| 2 2 −1 | 2.0882 | 43.29 | 2 | 31.4 | 0.3 | 46.3 | 14.5 |
| 2 2 −2 | 2.0877 | 43.31 | 2 | 85.7 | 2.3 | 40.6 | 11.2 |
| −2 4 1 | 2.0865 | 43.33 | 2 | 29.8 | 0.3 | 48.5 | 15.9 |
| 2 −4 0 | 2.0861 | 43.34 | 2 | 88.5 | 2.4 | 39.3 | 10.4 |
| 2 2 0 | 2.0395 | 44.38 | 2 | 191.1 | 10.8 | 65.6 | 27.9 |
| −2 4 2 | 2.0377 | 44.42 | 2 | 194.3 | 11.1 | 67.5 | 29.5 |
| 1 1 5 | 2.0345 | 44.50 | 2 | 98.5 | 2.8 | 48.5 | 15.2 |
| −1 2 6 | 2.0336 | 44.52 | 2 | 103.4 | 3.1 | 50.4 | 16.4 |
| 1 2 −6 | 2.0268 | 44.67 | 2 | 124.8 | 4.5 | 50.1 | 16.1 |
| 1 −3 5 | 2.0267 | 44.68 | 2 | 129.1 | 4.8 | 51.9 | 17.3 |
| 0 5 −1 | 1.9637 | 46.19 | 2 | 204.7 | 11.3 | 90.3 | 49.3 |
| 1 4 −3 | 1.9578 | 46.34 | 2 | 19.9 | 0.1 | 40.8 | 10.0 |
| 1 −5 2 | 1.9570 | 46.36 | 2 | 22.5 | 0.1 | 40.2 | 9.7 |
| 0 3 5 | 1.9537 | 46.44 | 2 | 152.0 | 6.2 | 34.9 | 7.3 |
| 2 2 −4 | 1.9491 | 46.56 | 2 | 104.9 | 2.9 | 72.8 | 31.6 |
| 2 −4 2 | 1.9481 | 46.58 | 2 | 102.6 | 2.8 | 71.4 | 30.4 |
| 0 2 6 | 1.9410 | 46.76 | 2 | 39.0 | 0.4 | 35.4 | 7.4 |
| 1 −1 6 | 1.9365 | 46.88 | 2 | 65.3 | 1.1 | 38.7 | 8.8 |
| 1 0 −7 | 1.9361 | 46.89 | 2 | 63.6 | 1.1 | 38.5 | 8.7 |
| 1 4 1 | 1.9193 | 47.32 | 2 | 84.4 | 1.8 | 57.1 | 18.9 |
| −1 5 2 | 1.9182 | 47.35 | 2 | 83.9 | 1.8 | 56.6 | 18.6 |
| 0 5 1 | 1.8978 | 47.89 | 2 | 62.6 | 1.0 | 57.4 | 18.7 |
| 1 0 6 | 1.8947 | 47.98 | 2 | 127.5 | 4.0 | 35.6 | 7.2 |
| −1 1 7 | 1.8941 | 47.99 | 2 | 124.9 | 3.9 | 35.2 | 7.0 |
| 2 1 3 | 1.8868 | 48.19 | 2 | 210.7 | 10.9 | 59.2 | 19.7 |
| −2 3 5 | 1.8854 | 48.23 | 2 | 208.4 | 10.6 | 58.8 | 19.4 |
| 0 4 4 | 1.8664 | 48.75 | 2 | 107.5 | 2.8 | 73.3 | 29.7 |
| 2 0 4 | 1.8436 | 49.40 | 2 | 122.3 | 3.5 | 42.2 | 9.6 |
| −2 2 6 | 1.8425 | 49.43 | 2 | 124.5 | 3.6 | 41.6 | 9.3 |
| 2 2 2 | 1.8377 | 49.56 | 2 | 127.5 | 3.7 | 36.7 | 7.2 |
| −2 4 4 | 1.8361 | 49.61 | 2 | 127.5 | 3.7 | 36.0 | 7.0 |
| 2 2 −5 | 1.8352 | 49.64 | 2 | 104.6 | 2.5 | 52.2 | 14.6 |
| 2 −4 3 | 1.8346 | 49.65 | 2 | 102.1 | 2.4 | 52.1 | 14.5 |
| 2 1 −6 | 1.8305 | 49.77 | 2 | 95.6 | 2.1 | 48.8 | 12.7 |
| 2 −3 4 | 1.8304 | 49.77 | 2 | 90.7 | 1.9 | 46.5 | 11.5 |
| 2 3 −2 | 1.8222 | 50.01 | 2 | 81.0 | 1.5 | 42.6 | 9.6 |
| 2 −5 0 | 1.8208 | 50.05 | 2 | 82.4 | 1.5 | 43.6 | 10.0 |
| 1 4 2 | 1.8194 | 50.10 | 2 | 194.6 | 8.5 | 41.8 | 9.2 |
| −1 5 3 | 1.8184 | 50.13 | 2 | 197.0 | 8.7 | 42.8 | 9.7 |
| 1 2 −7 | 1.8078 | 50.44 | 2 | 54.4 | 0.7 | 36.2 | 6.8 |
| 1 −3 6 | 1.8078 | 50.44 | 2 | 58.5 | 0.8 | 36.6 | 7.0 |
| 1 1 6 | 1.7918 | 50.92 | 2 | 73.0 | 1.2 | 43.1 | 9.5 |
| −1 2 7 | 1.7911 | 50.94 | 2 | 71.9 | 1.1 | 43.6 | 9.8 |
| 0 3 −7 | 1.7402 | 52.55 | 2 | 86.0 | 1.5 | 39.3 | 7.5 |
| 0 5 3 | 1.7131 | 53.44 | 2 | 180.8 | 6.3 | 47.1 | 10.5 |
| 3 −1 1 | 1.7069 | 53.65 | 2 | 159.4 | 4.9 | 39.1 | 7.2 |
| −3 2 4 | 1.7063 | 53.67 | 2 | 162.3 | 5.1 | 40.8 | 7.8 |
| 3 0 0 | 1.7059 | 53.69 | 2 | 192.0 | 7.1 | 65.2 | 20.0 |
| −3 3 3 | 1.7049 | 53.72 | 2 | 190.7 | 7.0 | 65.1 | 19.9 |
| 0 5 −5 | 1.6739 | 54.80 | 2 | 218.8 | 8.8 | 67.9 | 21.0 |
| 1 3 −7 | 1.6734 | 54.82 | 2 | 209.3 | 8.0 | 69.9 | 22.3 |
| 1 −4 6 | 1.6732 | 54.82 | 2 | 204.9 | 7.7 | 67.3 | 20.6 |
| 1 3 5 | 1.6510 | 55.62 | 2 | 218.1 | 8.4 | 49.4 | 10.9 |
| −1 4 6 | 1.6502 | 55.65 | 2 | 219.8 | 8.5 | 50.7 | 11.4 |
| 2 2 4 | 1.5880 | 58.04 | 2 | 120.6 | 2.3 | 40.4 | 6.8 |
| 0 3 7 | 1.5670 | 58.89 | 2 | 11.2 | 0.0 | 43.9 | 7.8 |
| 0 4 6 | 1.5549 | 59.39 | 2 | 126.8 | 2.5 | 50.6 | 10.3 |
| 0 6 2 | 1.5376 | 60.13 | 2 | 121.6 | 2.2 | 47.0 | 8.7 |
| 3 2 −1 | 1.5135 | 61.19 | 2 | 91.7 | 1.2 | 46.4 | 8.3 |
| −3 5 2 | 1.5123 | 61.24 | 2 | 91.5 | 1.2 | 46.1 | 8.1 |
| 2 2 5 | 1.4687 | 63.26 | 2 | 73.3 | 0.7 | 46.2 | 7.8 |
| −2 4 7 | 1.4677 | 63.31 | 2 | 70.1 | 0.7 | 46.5 | 7.9 |
| 0 4 −8 | 1.4624 | 63.57 | 2 | 125.8 | 2.1 | 69.3 | 17.5 |
| −4 2 2 | 1.3615 | 68.91 | 2 | 135.6 | 2.0 | 48.6 | 7.7 |
| 1 0 9 | 1.3487 | 69.66 | 2 | 73.4 | 0.6 | 63.5 | 12.9 |
| −1 1 10 | 1.3484 | 69.68 | 2 | 68.4 | 0.5 | 61.8 | 12.2 |

### Limits

As a test, six supercells were drawn from the harmonic phonons' own distribution of displacements, with zero-point motion. This is the rms force that the harmonic constants miss in them, as a share of the whole, at the first of 100, 300 and 600 K where it passes 40%. The test's supercell is smaller than the phonons', and has harmonic constants of its own. A large share need not shift an element's mean frequency much.

| T (K) | All atoms of S37 | F | V | Sb | Ce |
| --- | --- | --- | --- | --- | --- |
| 300 | 40% | 44% | 34% | 32% | 33% |
| 600 | 58% | 64% | 45% | 49% | 43% |

Texture, absorption, anomalous scattering and diffuse scattering are left out. The neutron pattern is the nuclei's alone, with no magnetic lines. In S37 58% of the rms force at 600 K isn't harmonic, so its values at that temperature and above are rough. For F in S37 44% of the rms force isn't harmonic at 300 K, so that element's motion is rough from there. No separate long-range electric term is added to the phonons, so the splitting of longitudinal from transverse optical modes is missing at Γ and rough near it.

## Local structure and the atoms' vibrations of polymorph S37

The phonons here are calculated in the learned interatomic potential that was used for the structure search.

Total scattering and X-ray absorption fine structure see distances between atoms, blurred by vibration. Neighbours tend to move together, so the blur is less than their separate motions would give. For two atoms joined by the unit vector d, the mean square relative displacement is σ² = d·U₁·d + d·U₂·d − 2⟨(d·u₁)(d·u₂)⟩, where U is an atom's own mean square displacement and the last term is summed over all the phonons with their phases.

### Polymorph S37

The phonons are the learned potential's, from a supercell of 3000 atoms and a mesh of 12×6×4 wave vectors. Distances are those of its static structure, with no thermal expansion.

#### Near contacts

Each row is a set of contacts that symmetry makes equal, in the first shell of its two elements. Two elements are listed if their shortest distance is within 1.25 times the larger of their nearest-neighbour distances. A shell ends at the widest gap in their distances that begins within 1.35 times the shortest. σ² is in Å². The last column is the share of the two atoms' separate motion at 300 K that their moving together removes.

| Pair | Length (Å) | In the primitive cell | σ² at 20 K | σ² at 100 K | σ² at 200 K | σ² at 300 K | σ² at 450 K | σ² at 600 K | Correlation |
| --- | --- | --- | --- | --- | --- | --- | --- | --- | --- |
| V–F | 1.679 | 1 | 0.0015 | 0.0015 | 0.0015 | 0.0016 | 0.0018 | 0.0020 | 95% |
| V–F | 1.679 | 1 | 0.0015 | 0.0015 | 0.0015 | 0.0016 | 0.0018 | 0.0020 | 95% |
| V–F | 1.699 | 1 | 0.0017 | 0.0017 | 0.0017 | 0.0018 | 0.0021 | 0.0024 | 95% |
| V–F | 1.699 | 1 | 0.0017 | 0.0017 | 0.0017 | 0.0018 | 0.0021 | 0.0024 | 95% |
| V–F | 1.710 | 1 | 0.0017 | 0.0017 | 0.0017 | 0.0018 | 0.0021 | 0.0025 | 94% |
| V–F | 1.710 | 1 | 0.0017 | 0.0017 | 0.0017 | 0.0018 | 0.0021 | 0.0025 | 94% |
| V–F | 1.711 | 1 | 0.0016 | 0.0016 | 0.0016 | 0.0017 | 0.0019 | 0.0022 | 96% |
| V–F | 1.711 | 1 | 0.0016 | 0.0016 | 0.0016 | 0.0017 | 0.0019 | 0.0022 | 96% |
| V–F | 1.728 | 1 | 0.0016 | 0.0016 | 0.0017 | 0.0018 | 0.0020 | 0.0024 | 96% |
| V–F | 1.728 | 1 | 0.0016 | 0.0016 | 0.0017 | 0.0018 | 0.0020 | 0.0024 | 96% |
| V–F | 1.851 | 1 | 0.0022 | 0.0022 | 0.0023 | 0.0026 | 0.0032 | 0.0039 | 87% |
| V–F | 1.851 | 1 | 0.0022 | 0.0022 | 0.0023 | 0.0026 | 0.0032 | 0.0039 | 87% |
| V–F | 1.858 | 1 | 0.0022 | 0.0022 | 0.0024 | 0.0027 | 0.0033 | 0.0041 | 90% |
| V–F | 1.858 | 1 | 0.0022 | 0.0022 | 0.0024 | 0.0027 | 0.0033 | 0.0041 | 90% |
| V–F | 1.863 | 1 | 0.0023 | 0.0023 | 0.0025 | 0.0028 | 0.0036 | 0.0044 | 86% |
| V–F | 1.863 | 1 | 0.0023 | 0.0023 | 0.0025 | 0.0028 | 0.0036 | 0.0044 | 86% |
| V–F | 1.869 | 1 | 0.0022 | 0.0023 | 0.0025 | 0.0029 | 0.0036 | 0.0045 | 86% |
| V–F | 1.869 | 1 | 0.0022 | 0.0023 | 0.0025 | 0.0029 | 0.0036 | 0.0045 | 85% |
| V–F | 1.871 | 1 | 0.0023 | 0.0024 | 0.0025 | 0.0029 | 0.0037 | 0.0045 | 86% |
| V–F | 1.871 | 1 | 0.0023 | 0.0024 | 0.0025 | 0.0029 | 0.0037 | 0.0045 | 86% |
| V–F | 1.875 | 1 | 0.0023 | 0.0024 | 0.0025 | 0.0029 | 0.0037 | 0.0045 | 85% |
| V–F | 1.875 | 1 | 0.0023 | 0.0024 | 0.0025 | 0.0029 | 0.0037 | 0.0045 | 86% |
| V–F | 1.888 | 1 | 0.0024 | 0.0025 | 0.0027 | 0.0032 | 0.0041 | 0.0051 | 84% |
| V–F | 1.888 | 1 | 0.0024 | 0.0025 | 0.0027 | 0.0032 | 0.0041 | 0.0051 | 84% |
| V–F | 1.895 | 1 | 0.0026 | 0.0027 | 0.0031 | 0.0037 | 0.0048 | 0.0061 | 88% |
| V–F | 1.895 | 1 | 0.0026 | 0.0027 | 0.0031 | 0.0037 | 0.0048 | 0.0061 | 88% |
| V–F | 1.913 | 1 | 0.0026 | 0.0027 | 0.0030 | 0.0036 | 0.0047 | 0.0060 | 88% |
| V–F | 1.913 | 1 | 0.0026 | 0.0027 | 0.0030 | 0.0036 | 0.0047 | 0.0060 | 88% |
| V–F | 1.975 | 1 | 0.0028 | 0.0030 | 0.0036 | 0.0044 | 0.0059 | 0.0075 | 78% |
| V–F | 1.975 | 1 | 0.0028 | 0.0030 | 0.0036 | 0.0044 | 0.0059 | 0.0075 | 78% |
| V–F | 1.982 | 1 | 0.0027 | 0.0028 | 0.0033 | 0.0040 | 0.0053 | 0.0067 | 86% |
| V–F | 1.982 | 1 | 0.0027 | 0.0028 | 0.0033 | 0.0040 | 0.0053 | 0.0067 | 86% |
| V–F | 1.992 | 1 | 0.0029 | 0.0031 | 0.0037 | 0.0046 | 0.0062 | 0.0079 | 78% |
| V–F | 1.992 | 1 | 0.0029 | 0.0031 | 0.0037 | 0.0046 | 0.0062 | 0.0079 | 78% |
| V–F | 2.023 | 1 | 0.0033 | 0.0036 | 0.0045 | 0.0058 | 0.0079 | 0.0102 | 83% |
| V–F | 2.023 | 1 | 0.0033 | 0.0036 | 0.0045 | 0.0058 | 0.0079 | 0.0102 | 83% |
| Sb–F | 1.849 | 1 | 0.0015 | 0.0015 | 0.0015 | 0.0016 | 0.0019 | 0.0022 | 96% |
| Sb–F | 1.849 | 1 | 0.0015 | 0.0015 | 0.0015 | 0.0016 | 0.0019 | 0.0022 | 98% |
| Sb–F | 1.849 | 1 | 0.0015 | 0.0015 | 0.0015 | 0.0016 | 0.0019 | 0.0022 | 96% |
| Sb–F | 1.849 | 1 | 0.0015 | 0.0015 | 0.0015 | 0.0016 | 0.0019 | 0.0022 | 98% |
| Sb–F | 1.855 | 1 | 0.0015 | 0.0015 | 0.0015 | 0.0016 | 0.0019 | 0.0022 | 94% |
| Sb–F | 1.855 | 1 | 0.0015 | 0.0015 | 0.0015 | 0.0016 | 0.0019 | 0.0022 | 94% |
| Sb–F | 1.856 | 1 | 0.0015 | 0.0015 | 0.0016 | 0.0017 | 0.0020 | 0.0024 | 98% |
| Sb–F | 1.856 | 1 | 0.0015 | 0.0015 | 0.0016 | 0.0017 | 0.0020 | 0.0024 | 97% |
| Sb–F | 1.933 | 1 | 0.0019 | 0.0019 | 0.0020 | 0.0022 | 0.0028 | 0.0034 | 94% |
| Sb–F | 1.933 | 1 | 0.0019 | 0.0019 | 0.0020 | 0.0022 | 0.0028 | 0.0034 | 94% |
| Sb–F | 1.972 | 1 | 0.0021 | 0.0021 | 0.0023 | 0.0026 | 0.0034 | 0.0042 | 90% |
| Sb–F | 1.972 | 1 | 0.0021 | 0.0021 | 0.0023 | 0.0026 | 0.0034 | 0.0042 | 90% |
| Ce–F | 2.324 | 1 | 0.0030 | 0.0033 | 0.0044 | 0.0057 | 0.0080 | 0.0103 | 81% |
| Ce–F | 2.324 | 1 | 0.0030 | 0.0033 | 0.0044 | 0.0057 | 0.0080 | 0.0103 | 80% |
| Ce–F | 2.328 | 1 | 0.0028 | 0.0031 | 0.0041 | 0.0053 | 0.0074 | 0.0096 | 80% |
| Ce–F | 2.328 | 1 | 0.0028 | 0.0031 | 0.0041 | 0.0053 | 0.0074 | 0.0096 | 80% |
| Ce–F | 2.336 | 1 | 0.0028 | 0.0032 | 0.0042 | 0.0055 | 0.0076 | 0.0098 | 80% |
| Ce–F | 2.336 | 1 | 0.0028 | 0.0032 | 0.0042 | 0.0055 | 0.0076 | 0.0098 | 80% |
| Ce–F | 2.340 | 1 | 0.0027 | 0.0031 | 0.0041 | 0.0053 | 0.0074 | 0.0095 | 76% |
| Ce–F | 2.341 | 1 | 0.0027 | 0.0031 | 0.0041 | 0.0053 | 0.0074 | 0.0095 | 77% |
| Ce–F | 2.348 | 1 | 0.0028 | 0.0031 | 0.0041 | 0.0053 | 0.0074 | 0.0095 | 76% |
| Ce–F | 2.348 | 1 | 0.0028 | 0.0031 | 0.0041 | 0.0053 | 0.0074 | 0.0095 | 76% |
| Ce–F | 2.355 | 1 | 0.0030 | 0.0033 | 0.0044 | 0.0057 | 0.0079 | 0.0103 | 81% |
| Ce–F | 2.355 | 1 | 0.0030 | 0.0033 | 0.0044 | 0.0057 | 0.0079 | 0.0103 | 81% |
| Ce–F | 2.427 | 1 | 0.0033 | 0.0040 | 0.0057 | 0.0077 | 0.0110 | 0.0144 | 80% |
| Ce–F | 2.427 | 1 | 0.0033 | 0.0040 | 0.0057 | 0.0077 | 0.0110 | 0.0143 | 80% |

Where a shell is narrow, a measurement sees its thermal σ² and the static variance of its lengths added together. By kind, and split at any gap of over 0.2 Å, these are:

| Pair | Contacts in the primitive cell | Mean length (Å) | Static variance (Å²) | Thermal σ² at 20 K (Å²) | At 300 K | Range of lengths (Å) | Range of σ² at 300 K |
| --- | --- | --- | --- | --- | --- | --- | --- |
| V–F | 36 | 1.855 | 0.0110 | 0.0023 | 0.0030 | 1.679 to 2.023 | 0.0016 to 0.0058 |
| Sb–F | 12 | 1.886 | 0.0024 | 0.0016 | 0.0019 | 1.849 to 1.972 | 0.0016 to 0.0026 |
| Ce–F | 14 | 2.351 | 0.0011 | 0.0029 | 0.0058 | 2.324 to 2.427 | 0.0053 to 0.0077 |

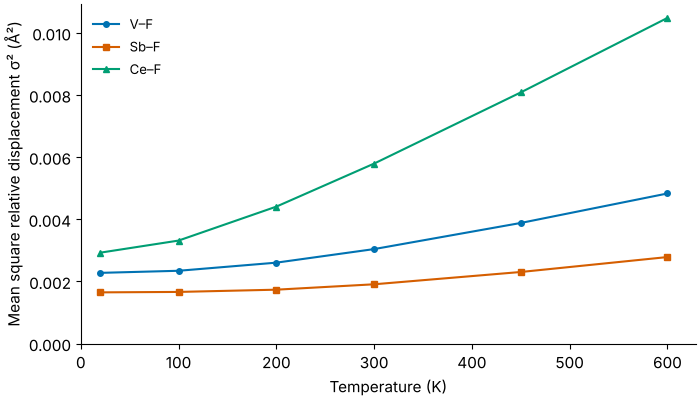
The mean σ² of each kind of near contact in S37. A stiff bond has a small value that rises slowly.

#### Pair distribution

Every pair within 13.5 Å adds a Gaussian of variance σ² at its distance. With ρᵢⱼ(r) the pairs of two elements per Å and per atom, each counted from both of its atoms, ρ the atoms per Å³ and w an element's weight, G(r) = Σ wᵢ·wⱼ·ρᵢⱼ(r)/(⟨w⟩²·r) − 4πr·ρ. Here ρ = 1/14.399. For X-rays w is taken as the atomic number, and for neutrons it is the natural element's scattering length in pymatgen's table. That length is negative for V, whose pairs with the other elements give negative peaks. At 300 K, in 1/Å²:

| r (Å) | X-rays | neutrons |
| --- | --- | --- |
| 1.20 | −1.05 | −1.05 |
| 1.30 | −1.13 | −1.13 |
| 1.40 | −1.22 | −1.22 |
| 1.50 | −1.31 | −1.31 |
| 1.60 | −1.26 | −1.41 |
| 1.70 | 0.64 | −1.67 |
| 1.80 | 1.61 | −0.68 |
| 1.90 | 3.87 | −0.29 |
| 2.00 | 0.32 | −1.33 |
| 2.10 | −1.51 | −1.82 |
| 2.20 | −1.34 | −1.63 |
| 2.30 | 0.72 | −0.48 |
| 2.40 | 0.72 | 0.67 |
| 2.50 | −0.30 | 2.66 |
| 2.60 | −0.16 | 4.69 |
| 2.70 | −0.45 | 4.07 |
| 2.80 | −1.19 | 1.77 |
| 2.90 | −1.68 | 0.30 |
| 3.00 | −1.89 | −0.25 |
| 3.10 | −1.99 | −0.54 |
| 3.20 | −2.03 | −0.77 |
| 3.30 | −1.99 | −0.88 |
| 3.40 | −1.84 | −0.82 |
| 3.50 | −1.66 | −0.90 |
| 3.60 | −1.08 | −0.82 |
| 3.70 | 0.28 | −0.55 |
| 3.80 | 0.67 | −0.33 |
| 3.90 | 0.93 | −0.65 |
| 4.00 | 2.93 | −0.71 |
| 4.10 | 4.29 | −0.49 |
| 4.20 | 2.26 | −0.35 |
| 4.30 | 0.21 | −0.32 |
| 4.40 | −0.31 | −0.33 |
| 4.50 | −0.30 | −0.25 |
| 4.60 | −0.20 | −0.05 |
| 4.70 | −0.13 | 0.17 |
| 4.80 | −0.12 | 0.44 |
| 4.90 | −0.15 | 0.70 |
| 5.00 | −0.15 | 0.77 |
| 5.10 | −0.02 | 0.64 |
| 5.20 | 0.30 | 0.55 |
| 5.30 | 0.81 | 0.64 |
| 5.40 | 1.37 | 0.77 |
| 5.50 | 1.30 | 0.72 |
| 5.60 | 0.55 | 0.45 |
| 5.70 | 0.08 | 0.21 |
| 5.80 | 0.15 | 0.10 |
| 5.90 | 0.16 | 0.01 |
| 6.00 | −0.15 | −0.12 |
| 6.10 | −0.59 | −0.30 |
| 6.20 | −0.99 | −0.55 |
| 6.30 | −1.13 | −0.69 |
| 6.40 | −1.05 | −0.62 |
| 6.50 | −0.90 | −0.48 |
| 6.60 | −0.73 | −0.38 |
| 6.70 | −0.55 | −0.36 |
| 6.80 | −0.30 | −0.35 |
| 6.90 | −0.13 | −0.31 |
| 7.00 | −0.18 | −0.29 |
| 7.10 | −0.15 | −0.24 |
| 7.20 | 0.14 | −0.06 |
| 7.30 | 0.35 | 0.14 |
| 7.40 | 0.26 | 0.22 |
| 7.50 | 0.27 | 0.25 |
| 7.60 | 0.28 | 0.30 |
| 7.70 | −0.01 | 0.38 |
| 7.80 | −0.35 | 0.47 |
| 7.90 | −0.57 | 0.54 |
| 8.00 | −0.53 | 0.56 |

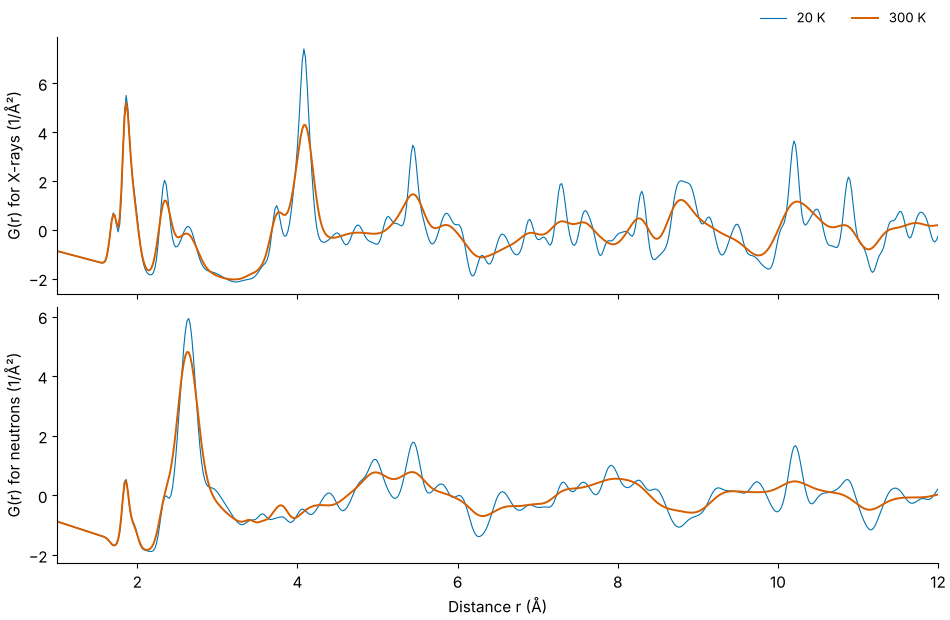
The reduced pair distribution function of S37 at 20 and 300 K, weighted for X-rays and for neutrons. The peaks' widths come from harmonic vibration alone, with no instrument's blur.

#### Kinetic energies and isotopes

An atom's kinetic energy K is half of its share of every mode's energy, and its mean force constant is its mass times its mean square angular frequency. K exceeds the classical 3kT/2 by an amount that, when hot, goes as the force constant over the mass, so among one element's sites the stiffest draws the heavy isotopes most. Modes too soft to count elsewhere are given their classical energy here. For a nominal isotope one unit heavier than the element's mean mass m, whether or not it has one, ln β = (K/kT − 3/2)/(m + 1), to first order in the mass. For the first site below at 300 K that is (49.570/25.852 − 1.5)/(19.00 + 1) = 20.87×10⁻³. Between two phases at equilibrium the difference of their 1000 ln β is the vibrational part of the fractionation, per thousand. In the heaviest elements the nucleus's size matters more.

| Element | Atoms | Nearest neighbour (Å) | K at 20 K (meV) | K at 300 K | K at 600 K | Force constant (N/m) | 1000 ln β at 300 K | At 600 K |
| --- | --- | --- | --- | --- | --- | --- | --- | --- |
| F | 1 | 1.711 | 29.346 | 49.570 | 83.605 | 191 | 20.87 | 5.85 |
| F | 1 | 1.728 | 29.230 | 49.309 | 83.409 | 184 | 20.37 | 5.66 |
| F | 1 | 1.855 | 29.938 | 49.438 | 83.420 | 183 | 20.62 | 5.67 |
| F | 1 | 1.849 | 30.861 | 49.912 | 83.694 | 192 | 21.54 | 5.94 |
| F | 1 | 1.858 | 28.525 | 47.266 | 82.074 | 139 | 16.42 | 4.37 |
| F | 1 | 1.895 | 29.685 | 47.481 | 82.159 | 142 | 16.83 | 4.45 |
| F | 1 | 1.710 | 30.399 | 49.593 | 83.560 | 189 | 20.92 | 5.81 |
| F | 1 | 1.933 | 29.716 | 48.006 | 82.478 | 152 | 17.85 | 4.76 |
| F | 1 | 1.849 | 31.011 | 49.900 | 83.681 | 192 | 21.51 | 5.92 |
| F | 1 | 1.888 | 30.162 | 48.066 | 82.511 | 153 | 17.97 | 4.79 |
| F | 1 | 1.875 | 26.305 | 46.424 | 81.626 | 125 | 14.79 | 3.94 |
| F | 1 | 1.856 | 30.496 | 49.578 | 83.483 | 185 | 20.89 | 5.73 |
| F | 1 | 1.871 | 27.944 | 46.962 | 81.910 | 134 | 15.83 | 4.21 |
| F | 1 | 1.869 | 30.838 | 48.510 | 82.766 | 161 | 18.82 | 5.04 |
| F | 1 | 1.699 | 29.043 | 49.264 | 83.414 | 184 | 20.28 | 5.67 |
| F | 1 | 1.972 | 31.864 | 48.687 | 82.819 | 162 | 19.17 | 5.09 |
| F | 1 | 1.913 | 25.799 | 45.740 | 81.228 | 113 | 13.47 | 3.55 |
| F | 1 | 1.679 | 31.127 | 50.648 | 84.296 | 214 | 22.96 | 6.52 |
| F | 1 | 1.851 | 27.550 | 47.012 | 81.958 | 136 | 15.93 | 4.26 |
| F | 1 | 1.863 | 28.673 | 47.294 | 82.091 | 140 | 16.47 | 4.39 |
| F | 1 | 1.711 | 29.346 | 49.570 | 83.605 | 191 | 20.87 | 5.85 |
| F | 1 | 1.728 | 29.228 | 49.308 | 83.408 | 184 | 20.37 | 5.66 |
| F | 1 | 1.855 | 29.941 | 49.439 | 83.421 | 183 | 20.62 | 5.67 |
| F | 1 | 1.849 | 30.862 | 49.912 | 83.694 | 192 | 21.54 | 5.94 |
| F | 1 | 1.858 | 28.524 | 47.266 | 82.075 | 139 | 16.42 | 4.37 |
| F | 1 | 1.895 | 29.687 | 47.482 | 82.160 | 142 | 16.84 | 4.45 |
| F | 1 | 1.913 | 25.799 | 45.741 | 81.228 | 113 | 13.47 | 3.55 |
| F | 1 | 1.933 | 29.717 | 48.007 | 82.478 | 152 | 17.85 | 4.76 |
| F | 1 | 1.856 | 30.495 | 49.577 | 83.483 | 185 | 20.89 | 5.73 |
| F | 1 | 1.869 | 30.838 | 48.510 | 82.766 | 161 | 18.82 | 5.04 |
| F | 1 | 1.851 | 27.551 | 47.012 | 81.957 | 136 | 15.93 | 4.26 |
| F | 1 | 1.849 | 31.008 | 49.899 | 83.680 | 192 | 21.51 | 5.92 |
| F | 1 | 1.863 | 28.671 | 47.293 | 82.090 | 140 | 16.47 | 4.39 |
| F | 1 | 1.888 | 30.161 | 48.066 | 82.511 | 153 | 17.97 | 4.79 |
| F | 1 | 1.699 | 29.041 | 49.263 | 83.413 | 184 | 20.28 | 5.66 |
| F | 1 | 1.972 | 31.865 | 48.688 | 82.819 | 162 | 19.17 | 5.09 |
| F | 1 | 1.710 | 30.398 | 49.592 | 83.559 | 189 | 20.92 | 5.81 |
| F | 1 | 1.679 | 31.129 | 50.648 | 84.296 | 214 | 22.96 | 6.52 |
| F | 1 | 1.875 | 26.305 | 46.424 | 81.626 | 125 | 14.79 | 3.94 |
| F | 1 | 1.871 | 27.945 | 46.963 | 81.911 | 134 | 15.83 | 4.21 |
| V | 1 | 1.679 | 35.521 | 51.647 | 84.614 | 591 | 9.58 | 2.63 |
| V | 1 | 1.711 | 34.206 | 51.353 | 84.510 | 585 | 9.36 | 2.59 |
| V | 1 | 1.699 | 34.066 | 51.255 | 84.422 | 576 | 9.29 | 2.56 |
| V | 1 | 1.679 | 35.522 | 51.648 | 84.615 | 591 | 9.58 | 2.63 |
| V | 1 | 1.711 | 34.205 | 51.353 | 84.510 | 585 | 9.36 | 2.59 |
| V | 1 | 1.699 | 34.064 | 51.254 | 84.422 | 576 | 9.29 | 2.56 |
| Sb | 1 | 1.849 | 23.166 | 46.627 | 81.871 | 865 | 2.47 | 0.68 |
| Sb | 1 | 1.849 | 23.166 | 46.627 | 81.871 | 865 | 2.47 | 0.68 |
| Ce | 1 | 2.324 | 13.259 | 40.792 | 78.585 | 230 | 0.55 | 0.14 |
| Ce | 1 | 2.324 | 13.260 | 40.792 | 78.585 | 230 | 0.55 | 0.14 |

### Limits

As a test, six supercells were drawn from the harmonic phonons' own distribution of displacements, with zero-point motion. This is the rms force that the harmonic constants miss in them, as a share of the whole, at the first of 100, 300 and 600 K where it passes 40%. The test's supercell is smaller than the phonons', and has harmonic constants of its own. A large share need not shift an element's mean frequency much.

| T (K) | All atoms of S37 | F | V | Sb | Ce |
| --- | --- | --- | --- | --- | --- |
| 300 | 40% | 44% | 34% | 32% | 33% |
| 600 | 58% | 64% | 45% | 49% | 43% |

The motion is harmonic, so the peaks are symmetric. These values have no error bar of their own. The potential has no spins, so magnetic order, its heat capacity and its coupling to the lattice are left out. In S37 58% of the rms force at 600 K isn't harmonic, so its values at that temperature and above are rough. For F in S37 44% of the rms force isn't harmonic at 300 K, so that element's motion is rough from there. No separate long-range electric term is added to the phonons, so the splitting of longitudinal from transverse optical modes is missing at Γ and rough near it.
